# Simulated properties of VCo5F20, polymorph S3

The nominal charges in VCo5F20 are V +5, Co +3 and F -1. A structure search gave the polymorphs and their orderings their names. “The learned potential” is the interatomic potential of that search. Our DFT code, like VASP, is a plane-wave DFT code. r²SCAN+EpsX is a hybrid whose share of exact exchange is set by the crystal's calculated ε∞. These logs supplement a report on the compound, whose other calculations supply the inputs that aren't derived here.

S3, an ordered state, as relaxed in r²SCAN+rVV10 with no U, in fractional coordinates:
P1; a 5.293, b 9.555, c 13.708, α 79.6, β 89.7, γ 90.0
V 0.197 0.120 0.851
V 0.703 0.624 0.854
Co 0.816 0.365 0.360
Co 0.413 0.685 0.089
Co 0.604 0.565 0.547
Co 0.316 0.614 0.347
Co 0.912 0.937 0.088
Co 0.816 0.874 0.347
Co 0.405 0.183 0.096
Co 0.104 0.821 0.547
Co 0.316 0.117 0.359
Co 0.905 0.435 0.097
F 0.134 0.773 0.399
F 0.002 0.542 0.317
F 0.773 0.421 0.483
F 0.097 0.789 0.053
F 0.221 0.523 0.131
F 0.954 0.049 0.959
F 0.078 0.284 0.865
F 0.575 0.455 0.868
F 0.871 0.824 0.225
F 0.928 0.642 0.569
F 0.634 0.688 0.399
F 0.548 0.459 0.660
F 0.505 0.462 0.312
F 0.721 0.582 0.134
F 0.597 0.851 0.053
F 0.417 0.144 0.962
F 0.307 0.946 0.876
F 0.921 0.543 0.964
F 0.371 0.728 0.225
F 0.428 0.733 0.568
F 0.125 0.267 0.399
F 0.005 0.046 0.311
F 0.802 0.904 0.477
F 0.091 0.289 0.061
F 0.221 0.016 0.133
F 0.817 0.784 0.877
F 0.488 0.700 0.768
F 0.433 0.183 0.772
F 0.865 0.327 0.231
F 0.272 0.998 0.482
F 0.624 0.194 0.399
F 0.301 0.516 0.477
F 0.501 0.962 0.317
F 0.720 0.077 0.130
F 0.591 0.347 0.062
F 0.940 0.595 0.775
F 0.458 0.643 0.959
F 0.977 0.091 0.767
F 0.366 0.221 0.230
F 0.046 0.870 0.660
V has 6 F at 1.70–1.98 Å; Co has 5 or 6 F at 1.72–2.03 Å.
By those neighbours, no two V share an anion; the Co polyhedra share corners with one another and form sheets. All the bonds between cations and anions together form sheets.

A calculation below may use another cell or other axes, or relax the structure again.

## Magnetism of VCo5F20, polymorph S3

These runs look for the magnetic ground state. They fix a Hubbard U, try several fillings of the open shells, and go on to compare spin orders where there are any to compare.

Starting structure, polymorph S3, as r²SCAN+rVV10 relaxed it
atoms  volume (Å³ an atom)
52     13.113

Our DFT code, linear response in r²SCAN+U, polymorph S3, in a first state, with U in = Co 4.0 eV, cell repeated 1×1×1
Crystal: 52 atoms, lattice volume = 681.853 Å³
Co (atom 42 and its equivalents): n₀ = 6.6178, χ₀ = -0.1650 eV⁻¹, χ = -0.0937 eV⁻¹, U = 4.614 eV
Co (atom 43 and its equivalents): n₀ = 6.6168, χ₀ = -0.1646 eV⁻¹, χ = -0.0932 eV⁻¹, U = 4.661 eV
Co (atom 44 and its equivalents): n₀ = 6.6942, χ₀ = -0.1852 eV⁻¹, χ = -0.0941 eV⁻¹, U = 5.223 eV
Co (atom 45 and its equivalents): n₀ = 6.6410, χ₀ = -0.1661 eV⁻¹, χ = -0.0936 eV⁻¹, U = 4.661 eV
Co (atom 46 and its equivalents): n₀ = 6.6169, χ₀ = -0.1642 eV⁻¹, χ = -0.0930 eV⁻¹, U = 4.661 eV
Co (atom 47 and its equivalents): n₀ = 6.6415, χ₀ = -0.1668 eV⁻¹, χ = -0.0938 eV⁻¹, U = 4.668 eV
Co (atom 48 and its equivalents): n₀ = 6.6139, χ₀ = -0.1613 eV⁻¹, χ = -0.0923 eV⁻¹, U = 4.634 eV
Co (atom 49 and its equivalents): n₀ = 6.6940, χ₀ = -0.1858 eV⁻¹, χ = -0.0943 eV⁻¹, U = 5.220 eV
(the other sites' lines are left out, though they count in each element's mean)

Our DFT code, linear response in r²SCAN+U, polymorph S3, in the lowest state of the search below, with U in = Co 4.76 eV, cell repeated 1×1×1
Crystal: 52 atoms, lattice volume = 681.853 Å³
Co (atom 42 and its equivalents): n₀ = 6.5948, χ₀ = -0.1555 eV⁻¹, χ = -0.0911 eV⁻¹, U = 4.547 eV
Co (atom 43 and its equivalents): n₀ = 6.5946, χ₀ = -0.1554 eV⁻¹, χ = -0.0906 eV⁻¹, U = 4.601 eV
Co (atom 44 and its equivalents): n₀ = 6.6726, χ₀ = -0.1769 eV⁻¹, χ = -0.0921 eV⁻¹, U = 5.205 eV
Co (atom 45 and its equivalents): n₀ = 6.6195, χ₀ = -0.1572 eV⁻¹, χ = -0.0912 eV⁻¹, U = 4.607 eV
Co (atom 46 and its equivalents): n₀ = 6.5948, χ₀ = -0.1550 eV⁻¹, χ = -0.0905 eV⁻¹, U = 4.602 eV
Co (atom 47 and its equivalents): n₀ = 6.6199, χ₀ = -0.1578 eV⁻¹, χ = -0.0913 eV⁻¹, U = 4.614 eV
Co (atom 48 and its equivalents): n₀ = 6.5921, χ₀ = -0.1524 eV⁻¹, χ = -0.0898 eV⁻¹, U = 4.576 eV
Co (atom 49 and its equivalents): n₀ = 6.6723, χ₀ = -0.1775 eV⁻¹, χ = -0.0923 eV⁻¹, U = 5.203 eV
(the other sites' lines are left out, though they count in each element's mean)

U by element, polymorph S3. The U used comes from the state before the last search, as the mean over that element's sites, and the last column is how far it moves when recalculated in that search's lowest state
element  U used (eV)  from             change (eV)
Co       4.76         linear response  -0.05

Occupation-matrix control in r²SCAN+U, polymorph S3, Co with 6 electrons: 9 of 9 starts converged (the shell has 5 high-spin fillings), and the lowest 9 are listed
start                         above lowest (eV an ion)  gap (eV)  moments (μB)
↑ z2 xz yz x2-y2 xy, ↓ yz     0.0000                    1.85      F |m| 0.00 to 0.30 Co |m| 3.02 to 3.22
↑ z2 xz yz x2-y2 xy, ↓ xy     0.0000                    1.85      F |m| 0.00 to 0.30 Co |m| 3.02 to 3.22
↑ z2 xz yz x2-y2 xy, ↓ xz     0.0000                    1.85      F |m| 0.00 to 0.30 Co |m| 3.02 to 3.22
↑ z2 xz yz x2-y2 xy, ↓ x2-y2  0.0000                    1.85      F |m| 0.00 to 0.30 Co |m| 3.02 to 3.22
↑ z2 xz yz x2-y2 xy, ↓ z2     0.2569                    0.85      F |m| 0.00 to 0.30 Co |m| 0.04 to 3.20
↑ yz x2-y2 xy, ↓ yz x2-y2 xy  0.6488                    0.79      F |m| 0.00 to 0.15 Co |m| 0.00 to 1.91
↑ xz yz x2-y2 xy, ↓ xz yz     0.6854                    0.25      F |m| 0.00 to 0.17 Co |m| 1.86 to 1.97
↑ xz yz x2-y2 xy, ↓ yz xy     0.6861                    0.25      F |m| 0.00 to 0.16 Co |m| 1.86 to 1.97
↑ xz yz xy, ↓ xz yz xy        1.0451                    1.58      Co |m| 0.00 to 0.00

Our DFT code, U-ramping in r²SCAN+U, polymorph S3 (some columns)
ramp step   1: up U = 0.0000 eV  F+E_penalty+E_count = -89541.79300217 eV  (n_scf = 81, accepted)
ramp step   2: up U = 0.2500 eV  F+E_penalty+E_count = -89540.91367061 eV  (n_scf = 52, accepted)
ramp step   3: up U = 0.5000 eV  F+E_penalty+E_count = -89540.05428836 eV  (n_scf = 56, accepted)
ramp step   4: up U = 1.0000 eV  F+E_penalty+E_count = -89538.38630279 eV  (n_scf = 50, accepted)
ramp step   5: up U = 1.5000 eV  F+E_penalty+E_count = -89536.76491116 eV  (n_scf = 46, accepted)
ramp step   6: up U = 2.2500 eV  F+E_penalty+E_count = -89534.39966116 eV  (n_scf = 52, accepted)
ramp step   7: up U = 3.0000 eV  F+E_penalty+E_count = -89532.10762090 eV  (n_scf = 53, accepted)
ramp step   8: up U = 3.7500 eV  F+E_penalty+E_count = -89529.88486594 eV  (n_scf = 55, accepted)
ramp step   9: up U = 4.5000 eV  F+E_penalty+E_count = -89527.72943199 eV  (n_scf = 58, accepted)
ramp step  10: up U = 4.7600 eV  F+E_penalty+E_count = -89526.99772408 eV  (n_scf = 50, accepted)

The routes to the ground state at that U, polymorph S3. Each is named for its start, which the run is free to leave. The fillings tried have the nominal charge's count of electrons, or one within an electron of it. Where none of them beat the state that the search began with, an element's lowest filling is that state's
route                          E (eV)        gap (eV)  moments (μB)
lowest of all                  -89528.92059  2.687     F |m| 0.00 to 0.30 Co |m| 3.00 to 3.18
each element's lowest filling  -89528.1936   1.849     F |m| 0.00 to 0.30 Co |m| 3.02 to 3.22
Our code's search              -89528.92059  2.687     F |m| 0.00 to 0.30 Co |m| 3.00 to 3.18
U-ramping                      -89526.99772  1.172     F |m| 0.00 to 0.30 Co |m| 1.92 to 3.21

Unlike fillings after relaxation of the cell and atoms in r²SCAN+U+D4, polymorph S3. The spin orders are calculated on filling 1
state      atoms  volume (Å³ an atom)  space group  E (eV)        gap (eV)  moments (μB)
filling 1  52     13.269               P1           -89530.6032   2.057     F |m| 0.00 to 0.31 Co |m| 3.03 to 3.21
filling 2  52     12.45                P1           -89525.35341  0.785     F |m| 0.00 to 0.17 Co |m| 0.00 to 1.92
filling 3  52     13.049               P1           -89528.28314  1.501     F |m| 0.00 to 0.30 Co |m| 0.04 to 3.22

The same in HSE06+D4, polymorph S3
state      E (eV)        gap (eV)  moments (μB)
filling 1  -89399.70219  2.688     F |m| 0.00 to 0.33 Co |m| 3.03 to 3.21
filling 3  -89397.11782  2.924     F |m| 0.00 to 0.32 Co |m| 0.02 to 3.22
filling 2  -89393.60635  2.088     Co |m| 0.00 to 1.77

The primitive cell to which the supercells and wavevectors below refer, and its spins, polymorph S3
a =   5.3311   0.0007  -0.2703  (Å; length 5.338)
b =   0.0005   9.6073   0.0295  (Å; length 9.607)
c =  -0.7619  -2.4404  13.5025  (Å; length 13.742)
element  fractional position   moment (μB)
Co       0.2231 0.6325 0.3608  +3.21
Co       0.5669 0.3153 0.0887  +3.21
Co       0.4816 0.4341 0.5518  +3.03
Co       0.7208 0.3854 0.3500  +3.18
Co       0.0659 0.0636 0.0870  +3.21
Co       0.2216 0.1246 0.3491  +3.18
Co       0.5753 0.8176 0.0950  +3.20
Co       0.9796 0.1769 0.5498  +3.03
Co       0.7230 0.8826 0.3603  +3.21
Co       0.0757 0.5653 0.0951  +3.20

Collinear spin orders in r²SCAN+U, polymorph S3: the lowest 14 of 32, each against parallel spins in its own supercell (rows of the matrix on the primitive cell)
supercell    spins                 above parallel (meV a primitive cell)  gap (eV)
100/010/001  uuddduuudd            -734.969                               2.92
100/010/001  uuudduuddd            -677.129                               2.90
100/010/001  uddduududu            -610.553                               2.90
100/010/001  udduuddudu            -589.207                               2.90
100/010/001  ududuudddu            -551.045                               2.87
100/010/001  uddduuuudd            -548.614                               2.71
100/010/001  udduuduudd            -529.108                               2.69
100/010/001  uuuudduddd            -509.163                               2.87
100/010/001  uduuuddddu            -493.272                               2.88
100/010/001  uddduddddu            -457.191                               2.77
100/010/001  uuddudddud            -443.804                               2.57
100/010/001  uduuududdd            -434.314                               2.69
101/010/002  uduudddduddudduuuudu  -428.599                               2.67
101/010/002  ddudududduuududuuuud  -425.037                               2.56

The order that is called the lowest from here on, polymorph S3
uuddduuudd in 100/010/001

Heisenberg fit, E = −Σ J s·s′ over pairs of unit spins within 8.25 Å, polymorph S3: 32 orders, rms energy 426.078 meV, rms miss of an order that is left out 19.249 meV
pair   distance (Å)  pairs a cell  J (meV)         error (meV)
Co–Co  3.13–3.14     2             -8.414          1.650
Co–Co  3.54–3.66     24            -14.546         0.261
Co–Co  3.82–3.85     2             -3.495          1.554
Co–Co  4.63–4.82     11            -0.314          0.592
Co–Co  4.85–4.92     7             0.127           0.753
Co–Co  5.16–5.34     16            0.223           0.340
Co–Co  5.37–5.49     4             -1.751          0.819
Co–Co  5.60–5.70     6             -0.688          0.551
Co–Co  5.88–6.07     10            -0.263          0.375
Co–Co  6.09–6.09     2             not determined
Co–Co  6.33–6.33     2             not determined
Co–Co  6.59–6.78     10            not determined
Co–Co  6.84–6.89     2             not determined
Co–Co  7.14–7.33     18            not determined
Co–Co  7.40–7.60     9             not determined
Co–Co  7.61–7.79     37            not determined
Co–Co  7.84–7.90     6             not determined
Co–Co  8.21–8.21     2             not determined

Our DFT code, HSE06, polymorph S3, the lowest order, run in supercell 100/010/001
Crystal: 52 atoms, lattice volume = 689.967 Å³
Magnetization: 0.0000 μB (238.0000 up, 238.0000 down)
Absolute magnetization: 37.6781 μB (∫|ρ↑−ρ↓|, with the PAW one-centre terms)
E sigma→0 (E₀):  -89395.908530 eV

Our DFT code, HSE06, polymorph S3, a rival (uuudduuddd in 100/010/001), run in supercell 100/010/001
Crystal: 52 atoms, lattice volume = 689.967 Å³
Magnetization: 0.0000 μB (238.0000 up, 238.0000 down)
Absolute magnetization: 37.6867 μB (∫|ρ↑−ρ↓|, with the PAW one-centre terms)
E sigma→0 (E₀):  -89395.849978 eV

That rival above the lowest order, polymorph S3. It is the closest among the orders that fit one supercell with the lowest, kept their moments before the hybrid and differ from it in the fitted pairs' alignments. The hybrid's difference is rounded to a hundredth of a meV
functional  meV a primitive cell
r²SCAN+U    57.840
HSE06       58.550

Classical Monte Carlo on the fitted couplings, without anisotropy, polymorph S3. Those that aren't determined keep the damped fit's own values. The order parameter m is the root of the spins' share in their strongest wavevector, and the other columns are the largest cell's. χ is from the net moment's mean square with nothing subtracted, so in a cell with a net moment it grows with the cell
T (K)  m, 480 spins  m, 1280 spins  m, 2880 spins  C (k_B a spin)  χ (μB/T a spin)  net moment / saturation  wavevector
30.3   0.843         0.709          0.706          1.07            0.00295          0.003                    0 0 0
40.2   0.780         0.701          0.632          1.21            0.00292          0.004                    0 0 0.25
50     0.747         0.688          0.632          1.00            0.00309          0.005                    0 0 0.25
66     0.720         0.749          0.601          1.09            0.003            0.005                    0 0 0.25
81.6   0.707         0.585          0.579          1.10            0.00297          0.006                    0 0 0
108    0.644         0.538          0.626          1.27            0.00326          0.007                    0 0 0.25
144    0.536         0.455          0.429          1.49            0.00366          0.008                    0 0 0.25
178    0.402         0.330          0.260          1.56            0.00359          0.009                    0 0 0.25
236    0.266         0.179          0.127          0.62            0.00393          0.011                    0 0 0.25
300    0.248         0.162          0.112          0.36            0.00327          0.011                    0.083 0.833 0
387    0.244         0.155          0.107          0.18            0.00292          0.012                    0 0.167 0.25

Peaks in that Monte Carlo, polymorph S3
spins  peak of m's variance (K)  maximum of smoothed C (K)  its height (k_B a spin)
480    22.75                     178                        1.64
1280   81.07                     178                        1.61
2880   95.26                     166                        1.56
peak of m's variance for 8 sets of couplings drawn from the fit's errors, each cooled through half as many temperatures, 480 spins (K): 39.83, 38.08, 70.71, 62.45, 22.09, 11.25, 57.98, 66.06
their standard deviation (K): 21.74
m at the lowest temperature (2 K), from the smallest cell to the largest: 0.925, 0.849, 0.936
the largest cell's strongest wavevector at the 43 temperatures below the peak: 0 0 0 at 23; 0 0 0.25 at 18; 0 0 0.5 at 2
its highest m there: 0.936
changes of that wavevector where m > 0.7: 9.77–10.0 K, [0.0, 0.0, 0.0] to [0.0, 0.0, 0.25]; 10.0–10.49 K, [0.0, 0.0, 0.25] to [0.0, 0.0, 0.0]; 17.21–20.0 K, [0.0, 0.0, 0.0] to [0.0, 0.0, 0.25]; 26.32–28.25 K, [0.0, 0.0, 0.25] to [0.0, 0.0, 0.0]; 37.49–43.18 K, [0.0, 0.0, 0.0] to [0.0, 0.0, 0.25]

The lowest order after its own relaxation in r²SCAN+U+D4, polymorph S3
state         atoms  volume (Å³ an atom)  space group  E (eV)        gap (eV)  moments (μB)
lowest order  52     13.324               P1           -89531.36872  2.99      F |m| 0.00 to 0.30 Co |m| 3.00 to 3.18



Our DFT code, the lowest of the runs with spin–orbit coupling, polymorph S3. Fully relativistic potentials give this energy a zero of its own.
r²SCAN+U gives a shell that isn't half full too little orbital moment, in an f shell by several times, so its orbital and total moments here are unreliable
Magnetization: |M| = 0.0026 μB,  M = (+0.0001, +0.0026, -0.0001) μB
E sigma→0 (E₀):  -89511.766743 eV
--- Hubbard shell moments (per corrected site; Tr N in electrons; μ in μ_B) ---
  shell 0 (Co): Tr N=6.6059  μ_S=(+2.3531, -0.0000, +2.3532)  μ_L=(+0.0554, -0.0066, +0.0477)  μ=(+2.4085, -0.0067, +2.4009)
  shell 1 (Co): Tr N=6.6063  μ_S=(+2.3513, +0.0003, +2.3511)  μ_L=(+0.0528, +0.0037, +0.0467)  μ=(+2.4042, +0.0040, +2.3978)
  shell 2 (Co): Tr N=6.6793  μ_S=(-2.3060, -0.0002, -2.3063)  μ_L=(-0.0451, -0.0061, -0.0494)  μ=(-2.3512, -0.0063, -2.3556)
  shell 3 (Co): Tr N=6.6240  μ_S=(-2.3458, +0.0001, -2.3462)  μ_L=(-0.0505, +0.0006, -0.0533)  μ=(-2.3963, +0.0007, -2.3995)
  shell 4 (Co): Tr N=6.6064  μ_S=(-2.3513, +0.0003, -2.3511)  μ_L=(-0.0534, +0.0041, -0.0471)  μ=(-2.4047, +0.0045, -2.3982)
  (the other shells' lines are left out)

Our DFT code, high-frequency dielectric tensor by linear response in HSE06, polymorph S3, and the hybrid's share of exact exchange
  2.577    0.005    0.043
  0.005    2.591    0.003
  0.043    0.003    2.514
3 / trace = 3 / 7.681 = 0.391

On the structure relaxed in r2SCAN+EpsX+D4, polymorph S3 (52 atoms, P1, 13.07 Å³ an atom). The gaps are between the points of a coarse k-mesh, and so are upper limits
method and order                E (eV)        gap (eV)  net moment (μB)  moments (μB)
r2SCAN+EpsX+D4, lowest order    -89491.54037  7.506     0.0              F |m| 0.00 to 0.28 Co |m| 3.13 to 3.32
r2SCAN+EpsX+D4, parallel spins  -89490.96911  6.668     40.0             F |m| 0.00 to 0.28 Co |m| 3.14 to 3.34
HSE06+D4, lowest order          -89400.40036  3.503     0.0              F |m| 0.00 to 0.32 Co |m| 2.98 to 3.17

The lowest order's own cell after that relaxation, and its moments over 0.3 μB, polymorph S3
a =   5.2765   0.0010  -0.2653  (Å; length 5.283)
b =   0.0009   9.5942   0.0273  (Å; length 9.594)
c =  -0.7439  -2.4401  13.4559  (Å; length 13.696)
element  fractional position   moment (μB)
Co       0.2199 0.6316 0.3605  +3.32
Co       0.5708 0.3144 0.0883  +3.31
Co       0.4732 0.4364 0.5516  -3.13
Co       0.7144 0.3832 0.3491  -3.31
Co       0.0700 0.0637 0.0871  -3.31
Co       0.2150 0.1262 0.3484  +3.31
Co       0.5799 0.8172 0.0954  +3.31
Co       0.9715 0.1754 0.5496  +3.13
Co       0.7200 0.8833 0.3602  -3.32
Co       0.0800 0.5652 0.0953  -3.31

### Limits

An order is the lowest only among the collinear ones that were tried, and on the one state of the open shells that they started from. Any temperature is for classical spins with fitted couplings. For an open f shell that isn't half filled, those leave out the shell's large anisotropy, and the temperature is no prediction.

## Charges and bonding of VCo5F20 in polymorph S3

It is one ordered structure, in space group P1.

Bader's analysis divides space at the surfaces across which the electron density has no gradient, so that each nucleus has a basin. The basins were found in the density of all electrons, rebuilt from the projector-augmented waves, with the weights of Yu and Trinkle in critic2. The smooth valence density was then added up in them, since a grid can't resolve the cusps at the nuclei.

The cell has 52 atoms, and these vectors in Å, which fix the axes x, y and z and all fractional coordinates: a₁ = (5.2930, 0.0005, 0.0024); a₂ = (0.0001, 9.5548, -0.0024); a₃ = (-0.0665, -2.4719, 13.4831). The density is that of r²SCAN+rVV10 in VASP at 600 eV, on a 6×4×3 mesh of k-points, and is tabulated on a grid of 90×160×240 points. A Hubbard U − J of 3.3 eV on the d shell of Co is added, as calculated in VASP for this composition, chosen within the range tried to match HSE06's moment, and the structure is kept as it was relaxed, without a U and with the relaxation's own spins. That relaxation ended with no gap. The spins are in the lowest collinear order that was found for a cell of 52 atoms, with opposed sublattices.

```
       N       E                     dE             d eps       ncg     rms          rms(c)
DAV:   1     0.162878235717E+05    0.16288E+05   -0.21224E+05 64695   0.389E+03
DAV:   2     0.526421572527E+04   -0.11024E+05   -0.10002E+05 60945   0.164E+03
DAV:   3     0.935396059707E+03   -0.43288E+04   -0.40957E+04 81825   0.108E+03
DAV:   4    -0.206515675011E+03   -0.11419E+04   -0.10255E+04 84945   0.640E+02
DAV:   5    -0.529678917617E+03   -0.32316E+03   -0.29022E+03 85965   0.479E+02
DAV:   6    -0.636923375049E+03   -0.10724E+03   -0.10249E+03 86325   0.291E+02    0.726E+01
DAV:   7    -0.407241754716E+03    0.22968E+03   -0.63125E+02 83865   0.319E+02    0.500E+01
DAV:   8    -0.399423416548E+03    0.78183E+01   -0.16728E+02 85455   0.238E+02    0.539E+01
DAV:   9    -0.387091796750E+03    0.12332E+02   -0.68271E+01 84750   0.135E+02    0.454E+01
DAV:  10    -0.386139130932E+03    0.95267E+00   -0.48110E+01 81180   0.955E+01    0.353E+01
DAV:  11    -0.388541642364E+03   -0.24025E+01   -0.17518E+01 80580   0.841E+01    0.361E+01
DAV:  12    -0.387367929319E+03    0.11737E+01   -0.54092E+00 82050   0.568E+01    0.246E+01
DAV:  13    -0.388170089947E+03   -0.80216E+00   -0.69915E+00 82050   0.360E+01    0.171E+01
DAV:  14    -0.390296425523E+03   -0.21263E+01   -0.13226E+00 82035   0.253E+01    0.134E+01
DAV:  15    -0.391087808079E+03   -0.79138E+00   -0.40675E+00 84180   0.502E+01    0.599E+00
DAV:  16    -0.391710671892E+03   -0.62286E+00   -0.12919E+00 84225   0.285E+01    0.442E+00
DAV:  17    -0.391870445102E+03   -0.15977E+00   -0.36678E-01 83895   0.139E+01    0.263E+00
DAV:  18    -0.391838162402E+03    0.32283E-01   -0.15127E-01 84795   0.938E+00    0.180E+00
DAV:  19    -0.391850272578E+03   -0.12110E-01   -0.55603E-02 85665   0.525E+00    0.125E+00
DAV:  20    -0.391847648893E+03    0.26237E-02   -0.32404E-02 84495   0.540E+00    0.662E-01
DAV:  21    -0.391846787585E+03    0.86131E-03   -0.21140E-02 86220   0.363E+00    0.374E-01
DAV:  22    -0.391847587429E+03   -0.79984E-03   -0.82622E-03 86640   0.182E+00    0.265E-01
DAV:  23    -0.391848784417E+03   -0.11970E-02   -0.32264E-03 85920   0.129E+00    0.172E-01
DAV:  24    -0.391849593716E+03   -0.80930E-03   -0.21279E-03 86640   0.840E-01    0.124E-01
DAV:  25    -0.391850333119E+03   -0.73940E-03   -0.10038E-03 85890   0.699E-01    0.105E-01
DAV:  26    -0.391850904579E+03   -0.57146E-03   -0.64207E-04 81750   0.613E-01    0.971E-02
DAV:  27    -0.391851388012E+03   -0.48343E-03   -0.44274E-04 78030   0.482E-01    0.905E-02
DAV:  28    -0.391852079780E+03   -0.69177E-03   -0.57108E-04 64290   0.855E-01    0.880E-02
DAV:  29    -0.391852463995E+03   -0.38422E-03   -0.51267E-04 67845   0.453E-01    0.828E-02
DAV:  30    -0.391853423995E+03   -0.96000E-03   -0.17171E-03 76950   0.138E+00    0.799E-02
DAV:  31    -0.391854089351E+03   -0.66536E-03   -0.14016E-03 80955   0.904E-01    0.728E-02
DAV:  32    -0.391854670489E+03   -0.58114E-03   -0.84237E-04 70830   0.916E-01    0.687E-02
DAV:  33    -0.391855612939E+03   -0.94245E-03   -0.34357E-03 84975   0.200E+00    0.769E-02
DAV:  34    -0.391856053298E+03   -0.44036E-03   -0.15271E-03 77175   0.434E-01    0.626E-02
DAV:  35    -0.391856292005E+03   -0.23871E-03   -0.20902E-04 54060   0.413E-01    0.604E-02
DAV:  36    -0.391856867913E+03   -0.57591E-03   -0.19166E-03 79215   0.146E+00    0.690E-02
DAV:  37    -0.391857241544E+03   -0.37363E-03   -0.12496E-03 75810   0.698E-01    0.614E-02
DAV:  38    -0.391857493051E+03   -0.25151E-03   -0.37712E-04 62025   0.569E-01    0.613E-02
DAV:  39    -0.391857903192E+03   -0.41014E-03   -0.10305E-03 74475   0.969E-01    0.689E-02
DAV:  40    -0.391857960807E+03   -0.57615E-04   -0.39880E-04 70560   0.163E-01    0.620E-02
DAV:  41    -0.391857978331E+03   -0.17524E-04   -0.61176E-05 42615   0.130E-01    0.616E-02
DAV:  42    -0.391857898465E+03    0.79866E-04   -0.11327E-04 47670   0.470E-01    0.783E-02
DAV:  43    -0.391857887391E+03    0.11074E-04   -0.31225E-05 35025   0.859E-02
   1 F= -.39185789E+03 E0= -.39185789E+03  d E =-.379128E-13  mag=     0.0000
```

This is critic2's table, with the atoms in order of atomic number. Volumes are in bohr³, each of 0.14818 Å³. The last column has the valence electrons in each basin, and the columns cp, ncp and mult, which label the sites, aren't used. Nor are Pop and Lap, the sums of the whole density and its Laplacian, which the cusps spoil.

```
* Integrated atomic properties
# Integrable properties 1 to 4
# Id   cp   ncp   Name  Z   mult     Volume            Pop             Lap          electrons
  1    1    1      F    9   --   7.68533304E+01  9.73006525E+00  5.02928476E-04  7.74719803E+00
  2    2    2      F    9   --   8.35616299E+01  9.72186778E+00  1.71843064E-01  7.69973518E+00
  3    3    3      F    9   --   1.27523370E+02  9.65030577E+00 -1.63116924E-01  7.68054420E+00
  4    4    4      F    9   --   8.48188872E+01  9.66790315E+00 -1.18182778E+00  7.66768852E+00
  5    5    5      F    9   --   8.48513049E+01  9.66116046E+00  3.47862410E-01  7.67690040E+00
  6    6    6      F    9   --   9.09625670E+01  9.74064789E+00  1.71058848E-02  7.68124722E+00
  7    7    7      F    9   --   1.20627563E+02  9.47037969E+00  2.56315934E-01  7.49981963E+00
  8    8    8      F    9   --   1.08112660E+02  9.47811164E+00  4.99252121E-02  7.49470145E+00
  9    9    9      F    9   --   8.45712460E+01  9.67674159E+00 -3.53267700E-01  7.68591321E+00
  10   10   10     F    9   --   9.99958184E+01  9.65532159E+00  3.82822547E-02  7.70268245E+00
  11   11   11     F    9   --   7.64952297E+01  9.78338989E+00 -1.57330371E-01  7.74555145E+00
  12   12   12     F    9   --   1.52091564E+02  9.51501840E+00 -1.15095288E-01  7.55543094E+00
  13   13   13     F    9   --   8.34929718E+01  9.68150840E+00  1.62739221E-03  7.70011653E+00
  14   14   14     F    9   --   8.25299731E+01  9.72626418E+00  1.15897887E+00  7.67510528E+00
  15   15   15     F    9   --   8.51693132E+01  9.69290977E+00  3.12551920E-01  7.66892008E+00
  16   16   16     F    9   --   9.14251057E+01  9.69521926E+00 -8.55517206E-01  7.68578324E+00
  17   17   17     F    9   --   1.10532230E+02  9.45823017E+00 -1.25000324E-01  7.50550964E+00
  18   18   18     F    9   --   8.99955051E+01  9.68837800E+00 -1.17925648E-02  7.68126783E+00
  19   19   19     F    9   --   8.45098545E+01  9.65315200E+00  3.88041611E-01  7.68647240E+00
  20   20   20     F    9   --   9.71720721E+01  9.66250062E+00  1.04280655E-02  7.70222687E+00
  21   21   21     F    9   --   1.11381526E+02  9.71530542E+00  1.87950217E-02  7.69381405E+00
  22   22   22     F    9   --   8.35096811E+01  9.65501426E+00 -2.74185440E-02  7.69968626E+00
  23   23   23     F    9   --   9.95664330E+01  9.63978751E+00 -1.89612272E-02  7.66633963E+00
  24   24   24     F    9   --   8.74836518E+01  9.67254912E+00 -9.00503787E-01  7.66896615E+00
  25   25   25     F    9   --   8.24722924E+01  9.68570377E+00 -3.24218701E-01  7.67491459E+00
  26   26   26     F    9   --   1.06925200E+02  9.44994961E+00  2.69978129E-01  7.50512620E+00
  27   27   27     F    9   --   1.18174369E+02  9.50287169E+00  8.87491003E-02  7.46187637E+00
  28   28   28     F    9   --   1.54712984E+02  9.45943898E+00  1.90153776E-01  7.45146332E+00
  29   29   29     F    9   --   8.42191093E+01  9.66197806E+00  6.10362367E-03  7.68739577E+00
  30   30   30     F    9   --   1.24456988E+02  9.63187502E+00 -1.35317158E-02  7.67847723E+00
  31   31   31     F    9   --   1.12064923E+02  9.77603010E+00  6.76774228E-02  7.69356495E+00
  32   32   32     F    9   --   1.00676650E+02  9.64010986E+00 -2.70707610E-03  7.66529601E+00
  33   33   33     F    9   --   8.37310722E+01  9.87470861E+00 -2.59010813E-02  7.70030564E+00
  34   34   34     F    9   --   8.48060426E+01  9.66569862E+00  6.96244217E-01  7.67654727E+00
  35   35   35     F    9   --   8.69065500E+01  9.64998006E+00 -3.76052776E-01  7.66786237E+00
  36   36   36     F    9   --   1.14920474E+02  9.45763695E+00  2.13843497E-02  7.45817774E+00
  37   37   37     F    9   --   9.10215163E+01  9.71068119E+00 -5.58090421E-01  7.68291953E+00
  38   38   38     F    9   --   1.54593444E+02  9.45890738E+00 -9.37479530E-02  7.45375270E+00
  39   39   39     F    9   --   8.43973949E+01  9.70326207E+00 -4.20453706E-01  7.68751919E+00
  40   40   40     F    9   --   1.52509223E+02  9.55370318E+00  1.12551050E-01  7.55609502E+00
  41   41   41     V    23  --   4.04996133E+01  1.99579188E+01  1.00879574E-02  1.04147742E+01
  42   42   42     V    23  --   4.01795797E+01  2.02755858E+01 -3.86432969E-01  1.04148293E+01
  43   43   43     Co   27  --   4.78467494E+01  2.37380493E+01  9.36540495E-02  1.49433866E+01
  44   44   44     Co   27  --   4.81147875E+01  2.44780313E+01  1.31742846E-01  1.49413478E+01
  45   45   45     Co   27  --   5.08633101E+01  2.40366800E+01  3.56899488E-02  1.50075654E+01
  46   46   46     Co   27  --   4.80978648E+01  2.39401456E+01  5.31442920E-02  1.49671644E+01
  47   47   47     Co   27  --   4.81321006E+01  2.89242682E+01  1.47056310E-01  1.49416795E+01
  48   48   48     Co   27  --   4.81704791E+01  2.44603254E+01  1.25186947E-01  1.49667796E+01
  49   49   49     Co   27  --   4.81193866E+01  2.44760269E+01  1.28804791E+00  1.49397250E+01
  50   50   50     Co   27  --   5.11090630E+01  2.39074978E+01  3.54514616E-02  1.50066377E+01
  51   51   51     Co   27  --   4.78064113E+01  2.39786814E+01 -8.46614095E-02  1.49435521E+01
  52   52   52     Co   27  --   4.79726903E+01  2.37786636E+01  1.91874875E-02  1.49396201E+01
  53    --   --    ??   --  --   5.02549817E-01  2.57031540E-05  2.94092244E-02  2.48498849E-05
  54    --   --    ??   --  --   1.30899761E-01  7.54119601E-06  1.86884983E-03  7.35890628E-06
------------------------------------------------------------------------------------------------
  Sum                            4.60136721E+03  6.71526174E+02 -1.21175812E-12  4.76000008E+02
```

critic2 took 7.6 s, reading the grids included, with 16 threads (AMD EPYC).

The basins hold 476.000 of the cell's 476 valence electrons, and fill 681.85 of its 681.85 Å³. An atom's charge is the valence count that the calculation gives it, less the electrons N in its basin. Its radius is that of a sphere of the basin's volume.

The moments are sums of VASP's spin density in soft-edged spheres round the atoms, as large as can be without overlapping (radii F 0.77 Å, Co 0.78 Å). They miss the spin between the spheres, so they can lie below VASP's projected moments.

| Site | Atoms | Fractional position | Valence | N | Charge (e) | Volume (Å³) | Radius (Å) | Moment in a sphere (μB) |
| --- | --- | --- | --- | --- | --- | --- | --- | --- |
| V1 | 1 | 0.803 0.880 0.851 | 13 | 10.415 | +2.585 | 6.00 | 1.13 | 0.00 |
| V2 | 1 | 0.297 0.376 0.854 | 13 | 10.415 | +2.585 | 5.95 | 1.12 | 0.00 |
| Co1 | 1 | 0.184 0.635 0.360 | 17 | 14.943 | +2.057 | 7.09 | 1.19 | +3.09 |
| Co2 | 1 | 0.587 0.315 0.089 | 17 | 14.941 | +2.059 | 7.13 | 1.19 | +3.09 |
| Co3 | 1 | 0.396 0.435 0.547 | 17 | 15.008 | +1.992 | 7.54 | 1.22 | -3.03 |
| Co4 | 1 | 0.684 0.386 0.347 | 17 | 14.967 | +2.033 | 7.13 | 1.19 | -3.08 |
| Co5 | 1 | 0.088 0.063 0.088 | 17 | 14.942 | +2.058 | 7.13 | 1.19 | -3.09 |
| Co6 | 1 | 0.184 0.126 0.347 | 17 | 14.967 | +2.033 | 7.14 | 1.19 | +3.08 |
| Co7 | 1 | 0.595 0.817 0.096 | 17 | 14.940 | +2.060 | 7.13 | 1.19 | +3.09 |
| Co8 | 1 | 0.896 0.179 0.547 | 17 | 15.007 | +1.993 | 7.57 | 1.22 | +3.03 |
| Co9 | 1 | 0.684 0.883 0.359 | 17 | 14.944 | +2.056 | 7.08 | 1.19 | -3.09 |
| Co10 | 1 | 0.095 0.565 0.097 | 17 | 14.940 | +2.060 | 7.11 | 1.19 | -3.09 |
| F1 | 1 | 0.866 0.227 0.399 | 7 | 7.747 | -0.747 | 11.39 | 1.40 | +0.03 |
| F2 | 1 | 0.998 0.458 0.317 | 7 | 7.700 | -0.700 | 12.38 | 1.44 | -0.03 |
| F3 | 1 | 0.227 0.579 0.483 | 7 | 7.681 | -0.681 | 18.90 | 1.65 | +0.08 |
| F4 | 1 | 0.903 0.211 0.053 | 7 | 7.668 | -0.668 | 12.57 | 1.44 | -0.07 |
| F5 | 1 | 0.779 0.477 0.131 | 7 | 7.677 | -0.677 | 12.57 | 1.44 | +0.06 |
| F6 | 1 | 0.046 0.951 0.959 | 7 | 7.681 | -0.681 | 13.48 | 1.48 | -0.08 |
| F7 | 1 | 0.922 0.716 0.865 | 7 | 7.500 | -0.500 | 17.88 | 1.62 | 0.00 |
| F8 | 1 | 0.425 0.545 0.868 | 7 | 7.495 | -0.495 | 16.02 | 1.56 | 0.00 |
| F9 | 1 | 0.129 0.176 0.225 | 7 | 7.686 | -0.686 | 12.53 | 1.44 | +0.07 |
| F10 | 1 | 0.072 0.358 0.569 | 7 | 7.703 | -0.703 | 14.82 | 1.52 | 0.00 |
| F11 | 1 | 0.366 0.312 0.399 | 7 | 7.746 | -0.746 | 11.34 | 1.39 | -0.03 |
| F12 | 1 | 0.452 0.541 0.660 | 7 | 7.555 | -0.555 | 22.54 | 1.75 | -0.31 |
| F13 | 1 | 0.495 0.538 0.312 | 7 | 7.700 | -0.700 | 12.37 | 1.43 | -0.02 |
| F14 | 1 | 0.279 0.418 0.134 | 7 | 7.675 | -0.675 | 12.23 | 1.43 | -0.06 |
| F15 | 1 | 0.403 0.149 0.053 | 7 | 7.669 | -0.669 | 12.62 | 1.44 | +0.07 |
| F16 | 1 | 0.583 0.856 0.962 | 7 | 7.686 | -0.686 | 13.55 | 1.48 | +0.07 |
| F17 | 1 | 0.693 0.054 0.876 | 7 | 7.505 | -0.505 | 16.38 | 1.58 | 0.00 |
| F18 | 1 | 0.079 0.457 0.964 | 7 | 7.681 | -0.681 | 13.34 | 1.47 | -0.07 |
| F19 | 1 | 0.629 0.272 0.225 | 7 | 7.686 | -0.686 | 12.52 | 1.44 | -0.06 |
| F20 | 1 | 0.572 0.267 0.568 | 7 | 7.702 | -0.702 | 14.40 | 1.51 | 0.00 |
| F21 | 1 | 0.875 0.733 0.399 | 7 | 7.694 | -0.694 | 16.51 | 1.58 | 0.00 |
| F22 | 1 | 0.995 0.954 0.311 | 7 | 7.700 | -0.700 | 12.37 | 1.43 | +0.03 |
| F23 | 1 | 0.198 0.096 0.477 | 7 | 7.666 | -0.666 | 14.75 | 1.52 | +0.20 |
| F24 | 1 | 0.909 0.711 0.061 | 7 | 7.669 | -0.669 | 12.96 | 1.46 | -0.07 |
| F25 | 1 | 0.779 0.984 0.133 | 7 | 7.675 | -0.675 | 12.22 | 1.43 | +0.06 |
| F26 | 1 | 0.183 0.216 0.877 | 7 | 7.505 | -0.505 | 15.84 | 1.56 | 0.00 |
| F27 | 1 | 0.512 0.300 0.768 | 7 | 7.462 | -0.462 | 17.51 | 1.61 | 0.00 |
| F28 | 1 | 0.567 0.817 0.772 | 7 | 7.452 | -0.452 | 22.93 | 1.76 | 0.00 |
| F29 | 1 | 0.135 0.673 0.231 | 7 | 7.687 | -0.687 | 12.48 | 1.44 | +0.03 |
| F30 | 1 | 0.728 0.002 0.482 | 7 | 7.678 | -0.678 | 18.44 | 1.64 | -0.08 |
| F31 | 1 | 0.376 0.806 0.399 | 7 | 7.694 | -0.694 | 16.61 | 1.58 | 0.00 |
| F32 | 1 | 0.699 0.484 0.477 | 7 | 7.665 | -0.665 | 14.92 | 1.53 | -0.20 |
| F33 | 1 | 0.499 0.038 0.317 | 7 | 7.700 | -0.700 | 12.41 | 1.44 | +0.03 |
| F34 | 1 | 0.280 0.923 0.130 | 7 | 7.676 | -0.676 | 12.57 | 1.44 | -0.07 |
| F35 | 1 | 0.409 0.653 0.062 | 7 | 7.668 | -0.668 | 12.88 | 1.45 | +0.07 |
| F36 | 1 | 0.060 0.405 0.775 | 7 | 7.458 | -0.458 | 17.03 | 1.60 | 0.00 |
| F37 | 1 | 0.542 0.357 0.959 | 7 | 7.683 | -0.683 | 13.49 | 1.48 | +0.08 |
| F38 | 1 | 0.023 0.909 0.767 | 7 | 7.454 | -0.454 | 22.91 | 1.76 | 0.00 |
| F39 | 1 | 0.634 0.779 0.230 | 7 | 7.688 | -0.688 | 12.51 | 1.44 | -0.03 |
| F40 | 1 | 0.954 0.130 0.660 | 7 | 7.556 | -0.556 | 22.60 | 1.75 | +0.31 |

For an error bar the charges were found again in r²SCAN+U with lighter settings: 500 eV, a 2×1×1 mesh, a grid of 80×144×192 points and no rVV10.

```
* Integrated atomic properties
# Integrable properties 1 to 4
# Id   cp   ncp   Name  Z   mult     Volume            Pop             Lap          electrons
  1    1    1      F    9   --   7.69129469E+01  9.69384099E+00 -9.73908206E-01  7.74907729E+00
  2    2    2      F    9   --   8.37149089E+01  9.85111225E+00  2.14504934E-01  7.70040080E+00
  3    3    3      F    9   --   1.24863896E+02  9.63540563E+00  1.52780876E-01  7.67794512E+00
  4    4    4      F    9   --   8.50226735E+01  9.65939397E+00 -2.28541178E+00  7.66783619E+00
  5    5    5      F    9   --   8.51034561E+01  9.66224637E+00  8.74521655E-01  7.67781971E+00
  6    6    6      F    9   --   9.06664009E+01  9.76204297E+00 -1.26202560E+00  7.67953865E+00
  7    7    7      F    9   --   1.20946037E+02  9.68011881E+00 -4.39303693E-02  7.49910627E+00
  8    8    8      F    9   --   1.08353425E+02  9.46186515E+00  3.54172508E-01  7.49354210E+00
  9    9    9      F    9   --   8.41790566E+01  9.67488990E+00 -5.10484330E-01  7.68209871E+00
  10   10   10     F    9   --   9.98635932E+01  9.65242534E+00 -2.27842309E-01  7.70337646E+00
  11   11   11     F    9   --   7.66268534E+01  9.69958002E+00 -2.72036756E-01  7.74790363E+00
  12   12   12     F    9   --   1.48585026E+02  9.55734457E+00  1.77585370E-02  7.55115788E+00
  13   13   13     F    9   --   8.37492555E+01  9.65063356E+00 -3.49998003E-01  7.70141832E+00
  14   14   14     F    9   --   8.26471843E+01  9.64972230E+00  2.37339786E+00  7.67531891E+00
  15   15   15     F    9   --   8.54483354E+01  9.63934941E+00 -1.21213549E+00  7.66992268E+00
  16   16   16     F    9   --   9.10729210E+01  9.63471403E+00 -3.17598131E-01  7.68335710E+00
  17   17   17     F    9   --   1.11232303E+02  9.44983899E+00 -6.69794752E-02  7.50453960E+00
  18   18   18     F    9   --   8.96527622E+01  9.67600687E+00  4.46753644E-02  7.67895500E+00
  19   19   19     F    9   --   8.41103727E+01  9.70454479E+00  1.90290241E+00  7.68284981E+00
  20   20   20     F    9   --   9.66541595E+01  9.68982064E+00  1.56211584E-01  7.70238876E+00
  21   21   21     F    9   --   1.11854533E+02  9.65399927E+00  2.39498060E-01  7.69511744E+00
  22   22   22     F    9   --   8.37136185E+01  9.62651884E+00  8.40580435E-02  7.70054121E+00
  23   23   23     F    9   --   9.92810923E+01  9.64524962E+00  5.45024194E-02  7.66414452E+00
  24   24   24     F    9   --   8.77209275E+01  9.63481748E+00 -5.53149531E-01  7.66931794E+00
  25   25   25     F    9   --   8.26455055E+01  9.59779661E+00  1.30842389E+00  7.67538859E+00
  26   26   26     F    9   --   1.07255942E+02  9.44664605E+00  1.39802391E+00  7.50399857E+00
  27   27   27     F    9   --   1.17126096E+02  9.42779076E+00 -8.18345469E-02  7.45793010E+00
  28   28   28     F    9   --   1.52079219E+02  9.41070907E+00 -3.92535906E-02  7.44764312E+00
  29   29   29     F    9   --   8.37431325E+01  9.67431981E+00 -5.83172827E-01  7.68322797E+00
  30   30   30     F    9   --   1.22317284E+02  9.61273774E+00 -3.08830502E-01  7.67656751E+00
  31   31   31     F    9   --   1.12287305E+02  9.73504761E+00 -1.55599920E-01  7.69500934E+00
  32   32   32     F    9   --   9.98770316E+01  9.63910975E+00 -8.74446699E-02  7.66352223E+00
  33   33   33     F    9   --   8.38911872E+01  9.68911353E+00  9.38728063E-03  7.70065196E+00
  34   34   34     F    9   --   8.50425309E+01  9.71602108E+00  4.46342627E-01  7.67706909E+00
  35   35   35     F    9   --   8.71750201E+01  9.72030674E+00 -8.99174031E-01  7.66810951E+00
  36   36   36     F    9   --   1.13956205E+02  9.45404993E+00  1.42755906E-01  7.45396387E+00
  37   37   37     F    9   --   9.06443928E+01  9.62257744E+00  8.11557948E-01  7.68016365E+00
  38   38   38     F    9   --   1.51533501E+02  9.44563420E+00 -9.21077630E-02  7.45010832E+00
  39   39   39     F    9   --   8.39033802E+01  9.70989712E+00 -5.05004869E-02  7.68363086E+00
  40   40   40     F    9   --   1.50004654E+02  9.49458084E+00 -8.25614887E-01  7.55184716E+00
  41   41   41     V    23  --   4.06610674E+01  1.94973120E+01  1.30850138E-01  1.04250622E+01
  42   42   42     V    23  --   4.03261822E+01  2.07351387E+01 -3.62261284E-01  1.04254888E+01
  43   43   43     Co   27  --   4.79782314E+01  2.43202149E+01  3.33467189E-01  1.49459927E+01
  44   44   44     Co   27  --   4.81430646E+01  2.65311359E+01 -2.76914923E+00  1.49433245E+01
  45   45   45     Co   27  --   5.07630071E+01  2.42918545E+01  1.11371333E-01  1.50099456E+01
  46   46   46     Co   27  --   4.81239131E+01  2.38433325E+01  8.28874451E-02  1.49697705E+01
  47   47   47     Co   27  --   4.81740286E+01  3.38206365E+01  7.72661344E-01  1.49436768E+01
  48   48   48     Co   27  --   4.82250758E+01  2.39451914E+01  7.12042546E-02  1.49694826E+01
  49   49   49     Co   27  --   4.81627915E+01  2.36445069E+01  5.69406202E-01  1.49419562E+01
  50   50   50     Co   27  --   5.10969532E+01  2.47966306E+01  1.48071474E+00  1.50093701E+01
  51   51   51     Co   27  --   4.78961020E+01  2.58059034E+01 -1.53256725E-02  1.49461169E+01
  52   52   52     Co   27  --   4.80093486E+01  2.36067692E+01  1.97506415E-01  1.49417972E+01
  53    --   --    ??   --  --   8.03487041E-01  1.90319199E-04 -1.17738029E-02  1.89300683E-04
  54    --   --    ??   --  --   2.60444112E+00  2.52193637E-04  7.01746963E-02  2.52452893E-04
  55    --   --    ??   --  --   1.91239038E+00  2.21730313E-04 -1.95315961E-03  2.20233922E-04
  56    --   --    ??   --  --   1.03450535E+00  9.26058077E-05 -3.03751263E-02  9.18335034E-05
  57    --   --    ??   --  --   6.03245355E-01  5.38242840E-05 -1.69658676E-02  5.35295741E-05
  58    --   --    ??   --  --   1.79918318E+00  1.30714692E-04  2.32573885E-02  1.29002978E-04
  59    --   --    ??   --  --   1.84013131E+00  1.12146896E-04  1.96403653E-02  1.10976461E-04
  60    --   --    ??   --  --   1.23744130E+00  8.73619271E-05 -3.65162888E-03  8.70966149E-05
  61    --   --    ??   --  --   2.70443934E+00  1.43379472E-04 -5.80413700E-02  1.42958692E-04
  62    --   --    ??   --  --   1.30037570E+00  6.59115868E-05  5.11965714E-05  6.48512649E-05
  63    --   --    ??   --  --   1.21037543E+00  7.77579465E-05  5.57121057E-02  7.71630266E-05
  64    --   --    ??   --  --   1.17079710E+00  8.00962129E-05 -4.80174001E-02  8.01819757E-05
  65    --   --    ??   --  --   1.28502753E-01  7.79004463E-06  1.21671401E-02  7.74823287E-06
------------------------------------------------------------------------------------------------
  Sum                            4.60136721E+03  6.79881962E+02 -5.54220732E-12  4.75999997E+02
```

critic2 took 5.2 s, reading the grids included, with 16 threads (AMD EPYC).

Then they were found with those settings in the hybrid HSE06, with no U.

```
       N       E                     dE             d eps       ncg     rms          rms(c)
DAV:   1    -0.368669034939E+03   -0.36867E+03   -0.48307E+00  3840   0.454E+01    0.351E+00
DAV:   2    -0.368502958154E+03    0.16608E+00   -0.88797E-01  3720   0.132E+01    0.155E+00
DAV:   3    -0.368540388243E+03   -0.37430E-01   -0.23754E-01  4290   0.704E+00    0.173E+00
DAV:   4    -0.368529815075E+03    0.10573E-01   -0.35112E-02  3810   0.200E+00    0.115E+00
DAV:   5    -0.368529859749E+03   -0.44674E-04   -0.20220E-02  3690   0.132E+00    0.696E-01
DAV:   6    -0.368529484418E+03    0.37533E-03   -0.23462E-03  2070   0.782E-01    0.501E-01
DAV:   7    -0.368529245397E+03    0.23902E-03   -0.68689E-04  1440   0.524E-01    0.378E-01
DAV:   8    -0.368529289517E+03   -0.44120E-04   -0.86773E-04  1440   0.422E-01    0.289E-01
DAV:   9    -0.368529314353E+03   -0.24835E-04   -0.57711E-04  1440   0.384E-01    0.224E-01
DAV:  10    -0.368529380820E+03   -0.66468E-04   -0.51969E-04  1440   0.357E-01    0.178E-01
DAV:  11    -0.368529447281E+03   -0.66461E-04   -0.45270E-04  1440   0.336E-01    0.145E-01
DAV:  12    -0.368529511071E+03   -0.63790E-04   -0.39544E-04  1440   0.316E-01    0.123E-01
DAV:  13    -0.368529570084E+03   -0.59013E-04   -0.35801E-04  1440   0.299E-01    0.106E-01
DAV:  14    -0.368529624465E+03   -0.54381E-04   -0.33305E-04  1440   0.282E-01
   1 F= -.36852962E+03 E0= -.36852962E+03  d E =-.104332E-19  mag=    -0.0000
```

```
* Integrated atomic properties
# Integrable properties 1 to 4
# Id   cp   ncp   Name  Z   mult     Volume            Pop             Lap          electrons
  1    1    1      F    9   --   7.68934656E+01  9.69867840E+00 -9.59868361E-01  7.75355882E+00
  2    2    2      F    9   --   8.36459639E+01  9.85160330E+00  2.20925967E-01  7.70088404E+00
  3    3    3      F    9   --   1.24851447E+02  9.64022745E+00  1.43449322E-01  7.68257523E+00
  4    4    4      F    9   --   8.49745779E+01  9.66380734E+00 -2.27774867E+00  7.67233033E+00
  5    5    5      F    9   --   8.51096189E+01  9.66660957E+00  8.48469260E-01  7.68241825E+00
  6    6    6      F    9   --   9.05919199E+01  9.77139712E+00 -1.17782466E+00  7.68899656E+00
  7    7    7      F    9   --   1.21177294E+02  9.69873877E+00 -1.70216425E-02  7.51790424E+00
  8    8    8      F    9   --   1.08535796E+02  9.48060038E+00  3.85007340E-01  7.51252898E+00
  9    9    9      F    9   --   8.41990685E+01  9.67989237E+00 -4.81150795E-01  7.68703706E+00
  10   10   10     F    9   --   9.96815879E+01  9.65463781E+00 -2.24342782E-01  7.70529503E+00
  11   11   11     F    9   --   7.66085198E+01  9.70443554E+00 -2.60577355E-01  7.75244130E+00
  12   12   12     F    9   --   1.48466485E+02  9.55775516E+00 -3.04155459E-02  7.55140406E+00
  13   13   13     F    9   --   8.36786843E+01  9.65149292E+00 -3.50812343E-01  7.70223747E+00
  14   14   14     F    9   --   8.26648806E+01  9.65425685E+00  2.35912461E+00  7.68004179E+00
  15   15   15     F    9   --   8.53937306E+01  9.64345804E+00 -1.22221770E+00  7.67420032E+00
  16   16   16     F    9   --   9.10094988E+01  9.64463148E+00 -2.97330850E-01  7.69340740E+00
  17   17   17     F    9   --   1.11404609E+02  9.46831874E+00 -8.54096239E-02  7.52313627E+00
  18   18   18     F    9   --   8.95900858E+01  9.68583507E+00  4.57661760E-02  7.68901099E+00
  19   19   19     F    9   --   8.41334015E+01  9.70960182E+00  1.84618057E+00  7.68783494E+00
  20   20   20     F    9   --   9.64173747E+01  9.69194851E+00  1.41969296E-01  7.70421299E+00
  21   21   21     F    9   --   1.11633213E+02  9.65497137E+00  2.38076217E-01  7.69595889E+00
  22   22   22     F    9   --   8.36458738E+01  9.62737230E+00  1.05211370E-01  7.70134422E+00
  23   23   23     F    9   --   9.93349495E+01  9.64981278E+00  3.92551642E-02  7.66851125E+00
  24   24   24     F    9   --   8.76639189E+01  9.63890268E+00 -5.89748191E-01  7.67366859E+00
  25   25   25     F    9   --   8.26587303E+01  9.60229131E+00  1.29442222E+00  7.68002856E+00
  26   26   26     F    9   --   1.07422334E+02  9.46521263E+00  1.33352416E+00  7.52280026E+00
  27   27   27     F    9   --   1.17468203E+02  9.44589101E+00 -4.23215086E-02  7.47629450E+00
  28   28   28     F    9   --   1.52487075E+02  9.42927454E+00 -7.71382745E-02  7.46613776E+00
  29   29   29     F    9   --   8.37652998E+01  9.67938023E+00 -5.85603926E-01  7.68844662E+00
  30   30   30     F    9   --   1.22392673E+02  9.61766481E+00 -2.74081635E-01  7.68123046E+00
  31   31   31     F    9   --   1.12082901E+02  9.73583516E+00 -1.58652662E-01  7.69573427E+00
  32   32   32     F    9   --   9.98929626E+01  9.64358162E+00 -8.74261210E-02  7.66784565E+00
  33   33   33     F    9   --   8.38233803E+01  9.68977099E+00 -5.57632549E-03  7.70123057E+00
  34   34   34     F    9   --   8.50452558E+01  9.72060921E+00  4.94536611E-01  7.68176618E+00
  35   35   35     F    9   --   8.71276477E+01  9.72446031E+00 -8.66501095E-01  7.67256836E+00
  36   36   36     F    9   --   1.14294385E+02  9.47199236E+00  1.39077301E-01  7.47218596E+00
  37   37   37     F    9   --   9.05717785E+01  9.63215370E+00  8.74368184E-01  7.68983759E+00
  38   38   38     F    9   --   1.52021881E+02  9.46431505E+00 -3.24515768E-02  7.46870196E+00
  39   39   39     F    9   --   8.39254708E+01  9.71494015E+00 -4.12031697E-02  7.68879815E+00
  40   40   40     F    9   --   1.49729477E+02  9.49481122E+00 -8.09044339E-01  7.55191044E+00
  41   41   41     V    23  --   4.01557896E+01  1.94070036E+01  1.10350576E-01  1.03349196E+01
  42   42   42     V    23  --   3.98523029E+01  2.06448422E+01 -4.14587631E-01  1.03353050E+01
  43   43   43     Co   27  --   4.79998689E+01  2.43098581E+01  3.49423836E-01  1.49354912E+01
  44   44   44     Co   27  --   4.81586636E+01  2.65192647E+01 -2.76881905E+00  1.49311256E+01
  45   45   45     Co   27  --   5.08217915E+01  2.42873098E+01  1.16156731E-01  1.50051897E+01
  46   46   46     Co   27  --   4.81601709E+01  2.38329134E+01  7.84849969E-02  1.49592182E+01
  47   47   47     Co   27  --   4.81912349E+01  3.38088143E+01  6.84693708E-01  1.49316801E+01
  48   48   48     Co   27  --   4.82619873E+01  2.39342349E+01  8.82189840E-02  1.49590990E+01
  49   49   49     Co   27  --   4.81741952E+01  2.36327674E+01  5.45012775E-01  1.49299457E+01
  50   50   50     Co   27  --   5.11518242E+01  2.47921173E+01  1.47656735E+00  1.50046645E+01
  51   51   51     Co   27  --   4.79242381E+01  2.57955356E+01 -1.83656722E-02  1.49356586E+01
  52   52   52     Co   27  --   4.80236174E+01  2.35949819E+01  1.86922831E-01  1.49298280E+01
  53    --   --    ??   --  --   8.14014373E-01  1.83070936E-04 -1.13498855E-02  1.82264638E-04
  54    --   --    ??   --  --   2.58353061E+00  2.44537421E-04  7.03996053E-02  2.37796231E-04
  55    --   --    ??   --  --   1.93181584E+00  2.09715882E-04 -2.45092193E-03  2.06487248E-04
  56    --   --    ??   --  --   1.04744229E+00  9.04761023E-05 -3.43193549E-02  8.75121379E-05
  57    --   --    ??   --  --   6.24206829E-01  5.21528397E-05 -2.23838571E-02  5.06607525E-05
  58    --   --    ??   --  --   1.82386135E+00  1.24434258E-04  2.63106180E-02  1.21006624E-04
  59    --   --    ??   --  --   1.90406306E+00  1.13405209E-04  2.44149208E-02  1.07554514E-04
  60    --   --    ??   --  --   1.24300407E+00  8.24067116E-05 -3.51247019E-03  7.96500468E-05
  61    --   --    ??   --  --   2.70163705E+00  1.37965530E-04 -6.12555242E-02  1.29867724E-04
  62    --   --    ??   --  --   1.30498896E+00  6.34215390E-05 -6.02887825E-05  6.01811643E-05
  63    --   --    ??   --  --   1.73719379E+00  1.09469954E-04 -1.46242342E-02  1.04161752E-04
  64    --   --    ??   --  --   6.28156053E-01  4.31714685E-05  2.85743748E-02  4.13782027E-05
  65    --   --    ??   --  --   1.32189132E-01  7.71425993E-06  1.13029623E-02  7.30803730E-06
------------------------------------------------------------------------------------------------
  Sum                            4.60136721E+03  6.79882275E+02 -1.50034828E-11  4.75999997E+02
```

The error bar is the root of the sum of the squares of the two changes in each element's mean. It covers the settings and the choice between these two functionals, and not the choice of how to divide space.

| Element | First run (e) | Lighter settings (e) | HSE06 (e) | ± |
| --- | --- | --- | --- | --- |
| V | +2.585 | +2.575 | +2.665 | 0.091 |
| Co | +2.040 | +2.038 | +2.048 | 0.010 |
| F | -0.639 | -0.638 | -0.645 | 0.007 |

Hirshfeld's rule divides space otherwise. It shares the density at each point among the atoms in proportion to their free, neutral densities, and usually gives smaller charges. Here it was applied to the smooth valence density of the first run.

```
* Integrated atomic properties
# Integrable properties 1 to 4
# Id   cp   ncp   Name  Z   mult     Volume            Pop             Lap          electrons
  1    1    1      F    9   --   5.41913119E+01  9.16977760E+00 -2.25227740E+00  7.18929739E+00
  2    2    2      F    9   --   6.05014395E+01  9.22720670E+00 -1.95130935E+00  7.20797666E+00
  3    3    3      F    9   --   8.01538776E+01  9.15737402E+00 -1.93305028E+00  7.19048085E+00
  4    4    4      F    9   --   6.14266930E+01  9.17071023E+00 -1.95657906E+00  7.17341926E+00
  5    5    5      F    9   --   6.12127202E+01  9.16217742E+00 -1.97567653E+00  7.18075558E+00
  6    6    6      F    9   --   6.44327750E+01  9.25146050E+00 -1.99279461E+00  7.19388793E+00
  7    7    7      F    9   --   8.67625095E+01  9.12190559E+00 -1.42800050E+00  7.15204674E+00
  8    8    8      F    9   --   8.22544671E+01  9.13303272E+00 -1.41113242E+00  7.15035712E+00
  9    9    9      F    9   --   6.12277148E+01  9.17761363E+00 -1.95845702E+00  7.18963820E+00
  10   10   10     F    9   --   6.79376121E+01  9.15968045E+00 -1.93806096E+00  7.20977368E+00
  11   11   11     F    9   --   5.41162285E+01  9.22367133E+00 -2.26067758E+00  7.18824813E+00
  12   12   12     F    9   --   1.01462306E+02  9.14403186E+00 -1.36285219E+00  7.18763330E+00
  13   13   13     F    9   --   6.08405192E+01  9.19036621E+00 -1.93456475E+00  7.21176326E+00
  14   14   14     F    9   --   6.02209114E+01  9.22770704E+00 -1.97314354E+00  7.17947608E+00
  15   15   15     F    9   --   6.16373140E+01  9.19555167E+00 -1.96074106E+00  7.17445992E+00
  16   16   16     F    9   --   6.46835275E+01  9.20519367E+00 -1.98952109E+00  7.19748250E+00
  17   17   17     F    9   --   8.14271505E+01  9.10646415E+00 -1.44375336E+00  7.15443615E+00
  18   18   18     F    9   --   6.41619046E+01  9.20086889E+00 -1.99277867E+00  7.19554087E+00
  19   19   19     F    9   --   6.11746639E+01  9.15330014E+00 -1.96228843E+00  7.18948001E+00
  20   20   20     F    9   --   6.68012685E+01  9.16652338E+00 -1.93681820E+00  7.20898904E+00
  21   21   21     F    9   --   7.37656015E+01  9.22479849E+00 -1.92658549E+00  7.20619728E+00
  22   22   22     F    9   --   6.08927712E+01  9.16455830E+00 -1.93055831E+00  7.21196963E+00
  23   23   23     F    9   --   7.13749647E+01  9.15306048E+00 -1.88360876E+00  7.18247242E+00
  24   24   24     F    9   --   6.21151247E+01  9.17236668E+00 -1.97964782E+00  7.17177485E+00
  25   25   25     F    9   --   6.02190260E+01  9.18702910E+00 -1.96561195E+00  7.17914261E+00
  26   26   26     F    9   --   8.00534972E+01  9.09832804E+00 -1.44087546E+00  7.15422930E+00
  27   27   27     F    9   --   8.66533162E+01  9.15425526E+00 -1.42966569E+00  7.11397968E+00
  28   28   28     F    9   --   1.06315206E+02  9.11630682E+00 -1.39721872E+00  7.10903294E+00
  29   29   29     F    9   --   6.12241607E+01  9.16775062E+00 -1.95109066E+00  7.19592507E+00
  30   30   30     F    9   --   7.95956152E+01  9.14223344E+00 -1.93145547E+00  7.19158252E+00
  31   31   31     F    9   --   7.41620259E+01  9.28613136E+00 -1.92905716E+00  7.20651476E+00
  32   32   32     F    9   --   7.14289706E+01  9.15420508E+00 -1.88374088E+00  7.18229648E+00
  33   33   33     F    9   --   6.05816490E+01  9.37973145E+00 -1.95868176E+00  7.20819511E+00
  34   34   34     F    9   --   6.11772430E+01  9.16676343E+00 -1.96877246E+00  7.18044125E+00
  35   35   35     F    9   --   6.19440592E+01  9.15064339E+00 -1.97772152E+00  7.17151360E+00
  36   36   36     F    9   --   8.67194958E+01  9.10861451E+00 -1.42433545E+00  7.10988797E+00
  37   37   37     F    9   --   6.42965210E+01  9.21921268E+00 -1.99311533E+00  7.19337882E+00
  38   38   38     F    9   --   1.07745091E+02  9.11675865E+00 -1.38716248E+00  7.11229944E+00
  39   39   39     F    9   --   6.13373398E+01  9.20975631E+00 -1.95150651E+00  7.19671562E+00
  40   40   40     F    9   --   9.99645956E+01  9.18340764E+00 -1.35310443E+00  7.18891225E+00
  41   41   41     V    23  --   2.41151866E+02  2.18589299E+01  7.83812893E+00  1.23122974E+01
  42   42   42     V    23  --   1.86352696E+02  2.21954024E+01  7.91918398E+00  1.23310203E+01
  43   43   43     Co   27  --   1.41454035E+02  2.52228356E+01  5.84588276E+00  1.64195818E+01
  44   44   44     Co   27  --   1.18884477E+02  2.59438745E+01  5.80146824E+00  1.63987583E+01
  45   45   45     Co   27  --   1.66647213E+02  2.54723346E+01  5.58522796E+00  1.64344707E+01
  46   46   46     Co   27  --   1.14316171E+02  2.54145887E+01  5.73659765E+00  1.64330427E+01
  47   47   47     Co   27  --   1.18889941E+02  3.03896743E+01  5.76811417E+00  1.63986968E+01
  48   48   48     Co   27  --   1.14674513E+02  2.59339297E+01  5.73226082E+00  1.64319039E+01
  49   49   49     Co   27  --   1.21351941E+02  2.59425423E+01  5.80163699E+00  1.63977909E+01
  50   50   50     Co   27  --   1.67624786E+02  2.53424264E+01  5.59161173E+00  1.64329525E+01
  51   51   51     Co   27  --   1.40786296E+02  2.54632895E+01  5.85065066E+00  1.64196539E+01
  52   52   52     Co   27  --   1.21040085E+02  2.52458178E+01  5.80722942E+00  1.63982350E+01
------------------------------------------------------------------------------------------------
  Sum                            4.60136721E+03  6.71526174E+02  8.08508815E-12  4.76000008E+02
```

critic2 took 11.2 s, reading the grids included, with 16 threads (AMD EPYC).

| Element | Valence | Mean N | Hirshfeld charge (e) | Bader charge (e) |
| --- | --- | --- | --- | --- |
| V | 13 | 12.322 | +0.678 | +2.585 |
| Co | 17 | 16.417 | +0.583 | +2.040 |
| F | 7 | 7.180 | -0.180 | -0.639 |

The nominal charges are oxidation states that were assumed with the composition, and not calculated, so they need not be this structure's. Against them the mean Bader charges are V +2.59 for +5 (52%), Co +2.04 for +3 (68%) and F -0.64 for -1 (64%).

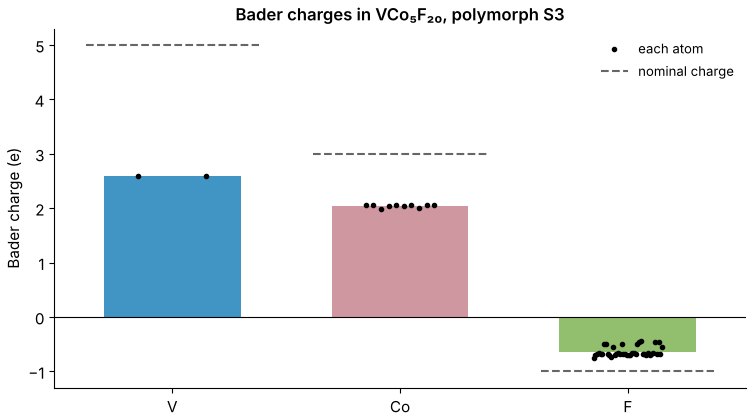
The Bader charge of each atom (dots) and each element's mean (bars), with the assumed nominal charges (dashed).

Neighbours are pairs with no third atom in the sphere that they span, and within 1.2 times either atom's nearest distance, with each distance scaled by the two covalent radii. A contact with under a fifth of the density of the densest one between the same elements is left out, as is one whose line dips twice. Along each pair's straight line the density of all electrons was interpolated, and its least value found. That lies close to the bond critical point of an unbent bond. It is low where closed shells touch, and higher where electrons are shared. Its place divides the distance into two radii.

| Pair | Distance (Å) | In the cell | Least density (e/Å³) | First radius (Å) | Second radius (Å) |
| --- | --- | --- | --- | --- | --- |
| V1–F28 | 1.697 | 1 | 1.302 | 0.87 | 0.83 |
| V2–F36 | 1.699 | 1 | 1.294 | 0.87 | 0.83 |
| V1–F38 | 1.700 | 1 | 1.294 | 0.87 | 0.83 |
| V2–F27 | 1.703 | 1 | 1.281 | 0.87 | 0.83 |
| V2–F8 | 1.730 | 1 | 1.187 | 0.88 | 0.85 |
| V1–F7 | 1.732 | 1 | 1.178 | 0.88 | 0.85 |
| V2–F26 | 1.734 | 1 | 1.171 | 0.88 | 0.85 |
| V1–F17 | 1.735 | 1 | 1.169 | 0.88 | 0.85 |
| V2–F18 | 1.955 | 1 | 0.604 | 0.98 | 0.98 |
| V1–F16 | 1.966 | 1 | 0.586 | 0.98 | 0.98 |
| V1–F6 | 1.978 | 1 | 0.563 | 0.99 | 0.99 |
| V2–F37 | 1.979 | 1 | 0.560 | 0.99 | 0.99 |
| Co3–F12 | 1.717 | 1 | 1.111 | 0.86 | 0.86 |
| Co8–F40 | 1.717 | 1 | 1.112 | 0.86 | 0.86 |
| Co7–F35 | 1.837 | 1 | 0.775 | 0.92 | 0.92 |
| Co10–F24 | 1.839 | 1 | 0.772 | 0.92 | 0.92 |
| Co5–F4 | 1.846 | 1 | 0.757 | 0.92 | 0.92 |
| Co6–F9 | 1.846 | 1 | 0.757 | 0.92 | 0.92 |
| Co2–F15 | 1.849 | 1 | 0.751 | 0.92 | 0.92 |
| Co4–F19 | 1.849 | 1 | 0.751 | 0.92 | 0.92 |
| Co5–F34 | 1.853 | 1 | 0.745 | 0.93 | 0.93 |
| Co7–F25 | 1.854 | 1 | 0.743 | 0.93 | 0.93 |
| Co2–F5 | 1.855 | 1 | 0.741 | 0.93 | 0.93 |
| Co10–F14 | 1.856 | 1 | 0.740 | 0.93 | 0.93 |
| Co4–F32 | 1.860 | 1 | 0.749 | 0.93 | 0.93 |
| Co6–F23 | 1.860 | 1 | 0.749 | 0.93 | 0.93 |
| Co1–F3 | 1.863 | 1 | 0.727 | 0.93 | 0.93 |
| Co9–F30 | 1.865 | 1 | 0.722 | 0.93 | 0.93 |
| Co4–F2 | 1.879 | 1 | 0.676 | 0.92 | 0.96 |
| Co6–F33 | 1.881 | 1 | 0.672 | 0.92 | 0.96 |
| Co9–F39 | 1.890 | 1 | 0.671 | 0.94 | 0.94 |
| Co1–F29 | 1.893 | 1 | 0.666 | 0.95 | 0.95 |
| Co4–F13 | 1.903 | 1 | 0.634 | 0.93 | 0.97 |
| Co6–F22 | 1.904 | 1 | 0.633 | 0.93 | 0.97 |
| Co2–F37 | 1.905 | 1 | 0.624 | 0.93 | 0.97 |
| Co5–F6 | 1.909 | 1 | 0.617 | 0.94 | 0.97 |
| Co8–F20 | 1.909 | 1 | 0.616 | 0.94 | 0.97 |
| Co1–F21 | 1.913 | 1 | 0.615 | 0.94 | 0.98 |
| Co3–F10 | 1.914 | 1 | 0.608 | 0.94 | 0.98 |
| Co9–F31 | 1.915 | 1 | 0.612 | 0.94 | 0.98 |
| Co1–F31 | 1.918 | 1 | 0.605 | 0.94 | 0.98 |
| Co9–F21 | 1.919 | 1 | 0.603 | 0.94 | 0.98 |
| Co3–F20 | 1.923 | 1 | 0.592 | 0.94 | 0.98 |
| Co8–F10 | 1.923 | 1 | 0.592 | 0.94 | 0.98 |
| Co10–F18 | 1.927 | 1 | 0.587 | 0.94 | 0.98 |
| Co7–F16 | 1.930 | 1 | 0.584 | 0.95 | 0.98 |
| Co10–F29 | 1.940 | 1 | 0.571 | 0.95 | 0.99 |
| Co1–F13 | 1.947 | 1 | 0.560 | 0.95 | 0.99 |
| Co9–F33 | 1.947 | 1 | 0.555 | 0.95 | 0.99 |
| Co9–F22 | 1.947 | 1 | 0.559 | 0.95 | 0.99 |
| Co1–F2 | 1.948 | 1 | 0.553 | 0.95 | 0.99 |
| Co7–F39 | 1.948 | 1 | 0.558 | 0.95 | 0.99 |
| Co5–F25 | 1.950 | 1 | 0.548 | 0.96 | 0.99 |
| Co2–F14 | 1.951 | 1 | 0.547 | 0.96 | 1.00 |
| Co5–F15 | 1.956 | 1 | 0.537 | 0.96 | 1.00 |
| Co2–F4 | 1.960 | 1 | 0.531 | 0.96 | 1.00 |
| Co7–F24 | 1.961 | 1 | 0.529 | 0.96 | 1.00 |
| Co10–F35 | 1.963 | 1 | 0.526 | 0.96 | 1.00 |
| Co3–F32 | 1.964 | 1 | 0.532 | 0.96 | 1.00 |
| Co8–F23 | 1.965 | 1 | 0.530 | 0.96 | 1.00 |
| Co7–F34 | 1.967 | 1 | 0.521 | 0.96 | 1.00 |
| Co10–F5 | 1.967 | 1 | 0.521 | 0.96 | 1.00 |
| Co3–F3 | 1.970 | 1 | 0.514 | 0.97 | 1.00 |
| Co8–F30 | 1.972 | 1 | 0.512 | 0.97 | 1.01 |
| Co2–F19 | 1.988 | 1 | 0.498 | 0.97 | 1.01 |
| Co5–F9 | 1.995 | 1 | 0.488 | 0.98 | 1.02 |
| Co4–F11 | 2.007 | 1 | 0.478 | 0.98 | 1.02 |
| Co6–F1 | 2.011 | 1 | 0.473 | 0.99 | 1.03 |
| Co4–F1 | 2.022 | 1 | 0.454 | 0.99 | 1.03 |
| Co6–F11 | 2.032 | 1 | 0.442 | 1.00 | 1.04 |
| Co3–F11 | 2.158 | 1 | 0.327 | 1.06 | 1.10 |
| Co8–F1 | 2.173 | 1 | 0.315 | 1.06 | 1.11 |

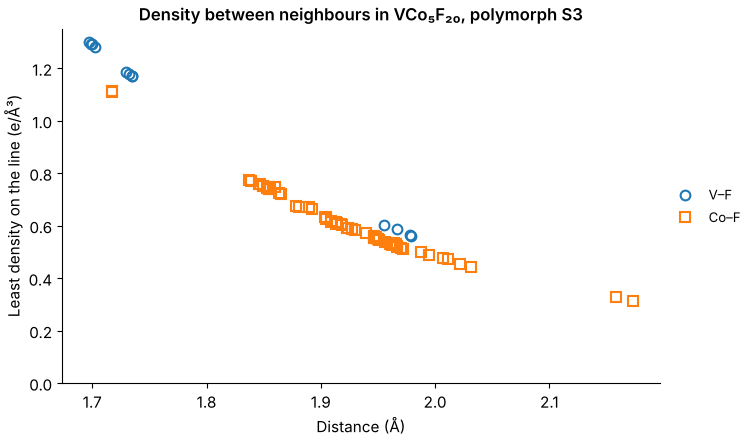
The least electron density on the straight line between each pair of neighbours, against their distance.

This is the density in e/Å³ along the densest contact of each pair of elements, against the share of the way from the first atom to the second.

| Share | V–F, 1.70 Å | Co–F, 1.72 Å |
| --- | --- | --- |
| 0.15 | 21.6 | 34.6 |
| 0.20 | 13 | 23.3 |
| 0.25 | 9.57 | 13.1 |
| 0.30 | 6.17 | 6.74 |
| 0.35 | 3.71 | 3.45 |
| 0.40 | 2.27 | 1.92 |
| 0.45 | 1.56 | 1.28 |
| 0.50 | 1.31 | 1.11 |
| 0.55 | 1.39 | 1.24 |
| 0.60 | 1.77 | 1.62 |
| 0.65 | 2.47 | 2.3 |
| 0.70 | 3.61 | 3.42 |
| 0.75 | 5.38 | 5.16 |
| 0.80 | 7.86 | 7.64 |
| 0.85 | 11.1 | 10.8 |

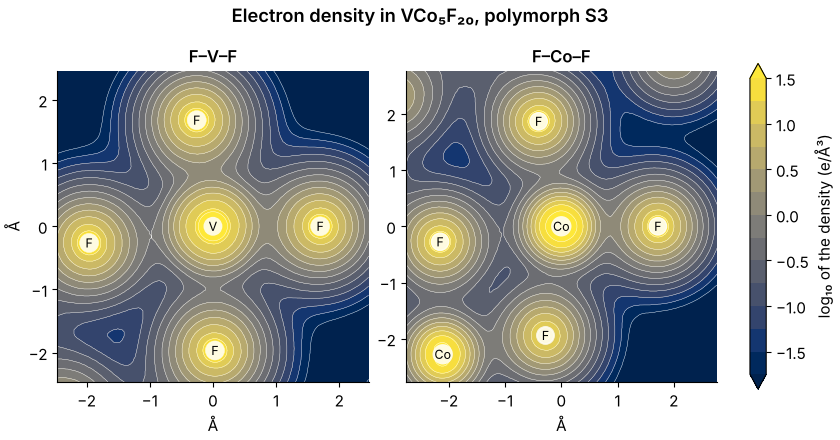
The density of all electrons in planes through F–V–F and F–Co–F, with contours a quarter of a decade apart. Atoms within 0.35 Å of a plane are labelled.

The electron localisation function, ELF, is near 1 where electrons pair, 0.5 in a uniform gas, and near 0 between closed shells. It was found from the smooth valence orbitals, as the mean of the two spins', on a grid of 32×60×84 points, so it is only qualitative near a nucleus, and means nothing inside the cores. These are its values along the same lines.

| Share | V–F | Co–F |
| --- | --- | --- |
| 0.25 | 0.76 | 0.62 |
| 0.30 | 0.75 | 0.53 |
| 0.35 | 0.64 | 0.39 |
| 0.40 | 0.45 | 0.25 |
| 0.45 | 0.27 | 0.18 |
| 0.50 | 0.24 | 0.23 |
| 0.55 | 0.38 | 0.40 |
| 0.60 | 0.60 | 0.62 |
| 0.65 | 0.76 | 0.77 |
| 0.70 | 0.79 | 0.80 |
| 0.75 | 0.76 | 0.77 |

| Pair | Mean ELF where the density is least |
| --- | --- |
| V–F | 0.21 |
| Co–F | 0.15 |

Its maxima above 0.6 that lie over 0.45 Å from every nucleus mark bonding pairs, lone pairs, or the closed outer shell of an anion or a cation. One this close to a heavy atom can lie inside its core. In a void with almost no density the function is unreliable. Those over 0.5 Å beyond the nearest atom's covalent radius aren't listed. This is the highest beside each site.

| Nearest site | ELF | Fractional position | Distance (Å) | Next nearest | Its distance (Å) |
| --- | --- | --- | --- | --- | --- |
| F10 | 0.86 | 0.000 0.400 0.571 | 0.55 | Co8 | 2.15 |
| F31 | 0.86 | 0.312 0.850 0.417 | 0.55 | Co9 | 2.17 |
| F21 | 0.86 | 0.812 0.700 0.417 | 0.54 | Co9 | 2.15 |
| F13 | 0.86 | 0.562 0.583 0.310 | 0.56 | Co4 | 2.14 |
| F20 | 0.86 | 0.500 0.233 0.583 | 0.56 | Co3 | 2.15 |
| F18 | 0.86 | 0.000 0.417 0.964 | 0.57 | Co10 | 2.16 |
| F33 | 0.86 | 0.562 0.083 0.321 | 0.54 | Co6 | 2.06 |
| F2 | 0.86 | 0.062 0.417 0.321 | 0.54 | Co4 | 2.06 |
| F22 | 0.86 | 0.062 0.917 0.298 | 0.51 | Co6 | 2.09 |
| F25 | 0.86 | 0.750 0.017 0.167 | 0.53 | Co7 | 2.14 |
| F24 | 0.86 | 0.938 0.717 0.024 | 0.55 | Co10 | 2.08 |
| F14 | 0.86 | 0.250 0.400 0.167 | 0.53 | Co10 | 2.15 |
| F15 | 0.86 | 0.406 0.133 0.012 | 0.56 | Co2 | 2.09 |
| F16 | 0.86 | 0.500 0.883 0.952 | 0.54 | V1 | 2.12 |
| F34 | 0.86 | 0.250 0.917 0.167 | 0.54 | Co5 | 2.10 |
| F4 | 0.86 | 0.938 0.233 0.024 | 0.53 | Co5 | 2.14 |
| F23 | 0.86 | 0.281 0.117 0.500 | 0.55 | Co6 | 2.18 |
| F5 | 0.86 | 0.750 0.500 0.167 | 0.52 | Co2 | 2.08 |
| F35 | 0.86 | 0.438 0.633 0.024 | 0.54 | Co7 | 2.03 |
| F32 | 0.86 | 0.781 0.467 0.500 | 0.57 | Co4 | 2.16 |
| F29 | 0.86 | 0.188 0.717 0.226 | 0.52 | Co1 | 2.12 |
| F39 | 0.86 | 0.688 0.733 0.226 | 0.52 | Co9 | 2.11 |
| F3 | 0.86 | 0.156 0.600 0.512 | 0.56 | Co3 | 2.14 |
| F19 | 0.86 | 0.656 0.217 0.226 | 0.55 | Co4 | 2.10 |
| F11 | 0.86 | 0.312 0.350 0.381 | 0.55 | Co4 | 2.07 |
| F9 | 0.86 | 0.188 0.217 0.214 | 0.54 | Co5 | 2.12 |
| F7 | 0.86 | 0.938 0.683 0.893 | 0.54 | V1 | 2.18 |
| F37 | 0.86 | 0.625 0.333 0.940 | 0.54 | Co2 | 2.08 |
| F6 | 0.86 | 0.125 0.917 0.952 | 0.53 | Co5 | 2.13 |
| F30 | 0.86 | 0.656 0.000 0.512 | 0.56 | Co8 | 2.11 |
| F1 | 0.86 | 0.812 0.183 0.381 | 0.53 | Co6 | 2.07 |
| F17 | 0.86 | 0.688 0.100 0.905 | 0.53 | V1 | 2.19 |
| F26 | 0.86 | 0.188 0.183 0.905 | 0.53 | V2 | 2.17 |
| F8 | 0.86 | 0.438 0.583 0.905 | 0.57 | V2 | 2.11 |
| F27 | 0.85 | 0.562 0.250 0.762 | 0.54 | V2 | 2.12 |
| F36 | 0.85 | 0.000 0.450 0.774 | 0.54 | V2 | 2.10 |
| F38 | 0.85 | 0.094 0.867 0.750 | 0.57 | V1 | 2.07 |
| F28 | 0.85 | 0.469 0.833 0.774 | 0.54 | V1 | 2.07 |
| F40 | 0.85 | 0.000 0.167 0.690 | 0.55 | Co8 | 2.06 |
| F12 | 0.85 | 0.438 0.600 0.667 | 0.56 | Co3 | 2.08 |
| V1 | 0.82 | 0.875 0.900 0.869 | 0.47 | F6 | 1.53 |
| V2 | 0.82 | 0.375 0.367 0.869 | 0.48 | F37 | 1.54 |

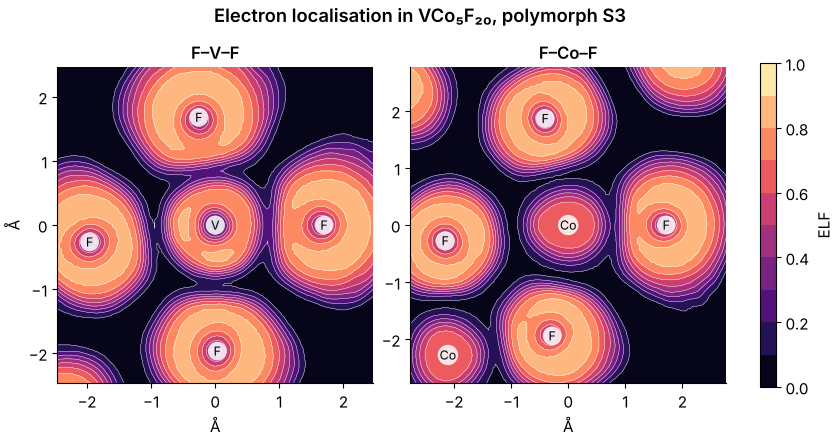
The electron localisation function of the valence electrons in planes through F–V–F and F–Co–F. Atoms within 0.35 Å of a plane are labelled, and values inside their cores mean nothing. Any specks or ragged edges where the density is low are numerical noise.

VASP averages an electron's electrostatic energy in the smooth density over a small sphere round each nucleus. Between atoms of one element, a lower energy tends to bind the core electrons more tightly. It isn't a core level, which also feels exchange and correlation, and the true shape of the atom's own shells inside its sphere. So calculated core levels can split by more or less. These are VASP's values in eV, with the atoms in order of atomic number.

```
 average (electrostatic) potential at core
       1-121.8906       2-121.3645       3-121.3449       4-122.1839       5-122.1564
       6-121.5751       7-121.6539       8-121.6437       9-122.0312      10-120.9070
      11-121.9185      12-120.7438      13-121.1835      14-122.1733      15-122.1694
      16-121.5169      17-121.6495      18-121.5557      19-122.0355      20-120.9140
      21-121.0518      22-121.1752      23-121.4661      24-122.1757      25-122.1836
      26-121.6309      27-122.2009      28-122.2903      29-121.6175      30-121.3230
      31-121.0413      32-121.4740      33-121.3540      34-122.1640      35-122.1772
      36-122.2763      37-121.5638      38-122.2319      39-121.6020      40-120.7366
      41-109.4130      42-109.3862      43 -98.7655      44 -99.5204      45 -98.1849
      46 -99.0276      47 -99.5251      48 -99.0288      49 -99.4549      50 -98.1748
      51 -98.7603      52 -99.4515
```

| Site | Energy at the core (eV) | Below the element's mean (eV) | Madelung potential of the Bader charges (V) | Of the nominal charges (V) |
| --- | --- | --- | --- | --- |
| V1 | -109.413 | +0.01 | -25.28 | -48.46 |
| V2 | -109.386 | -0.01 | -25.22 | -48.33 |
| Co1 | -98.766 | -0.22 | -20.60 | -29.43 |
| Co2 | -99.520 | +0.53 | -19.98 | -28.54 |
| Co3 | -98.185 | -0.80 | -20.02 | -30.65 |
| Co4 | -99.028 | +0.04 | -19.39 | -27.14 |
| Co5 | -99.525 | +0.54 | -19.97 | -28.54 |
| Co6 | -99.029 | +0.04 | -19.40 | -27.15 |
| Co7 | -99.455 | +0.47 | -20.10 | -28.77 |
| Co8 | -98.175 | -0.81 | -20.12 | -30.84 |
| Co9 | -98.760 | -0.23 | -20.61 | -29.45 |
| Co10 | -99.451 | +0.46 | -20.08 | -28.75 |
| F1 | -121.891 | +0.23 | +12.21 | +18.48 |
| F2 | -121.365 | -0.29 | +10.62 | +16.45 |
| F3 | -121.345 | -0.31 | +9.46 | +13.82 |
| F4 | -122.184 | +0.53 | +10.19 | +15.47 |
| F5 | -122.156 | +0.50 | +10.54 | +16.10 |
| F6 | -121.575 | -0.08 | +10.23 | +16.77 |
| F7 | -121.654 | 0.00 | +6.65 | +13.68 |
| F8 | -121.644 | -0.01 | +6.56 | +13.58 |
| F9 | -122.031 | +0.37 | +10.66 | +16.74 |
| F10 | -120.907 | -0.75 | +9.58 | +13.35 |
| F11 | -121.918 | +0.26 | +12.24 | +18.55 |
| F12 | -120.744 | -0.91 | +5.61 | +8.01 |
| F13 | -121.183 | -0.48 | +10.45 | +16.01 |
| F14 | -122.173 | +0.51 | +10.71 | +16.53 |
| F15 | -122.169 | +0.51 | +10.21 | +15.49 |
| F16 | -121.517 | -0.14 | +10.23 | +16.77 |
| F17 | -121.650 | -0.01 | +6.79 | +13.95 |
| F18 | -121.556 | -0.10 | +10.31 | +16.96 |
| F19 | -122.035 | +0.38 | +10.68 | +16.76 |
| F20 | -120.914 | -0.74 | +9.55 | +13.30 |
| F21 | -121.052 | -0.61 | +9.64 | +14.21 |
| F22 | -121.175 | -0.48 | +10.43 | +15.97 |
| F23 | -121.466 | -0.19 | +9.76 | +14.83 |
| F24 | -122.176 | +0.52 | +10.27 | +15.56 |
| F25 | -122.184 | +0.52 | +10.70 | +16.53 |
| F26 | -121.631 | -0.03 | +6.80 | +13.97 |
| F27 | -122.201 | +0.54 | +6.51 | +13.19 |
| F28 | -122.290 | +0.63 | +6.16 | +12.75 |
| F29 | -121.618 | -0.04 | +10.20 | +15.50 |
| F30 | -121.323 | -0.34 | +9.41 | +13.77 |
| F31 | -121.041 | -0.62 | +9.62 | +14.18 |
| F32 | -121.474 | -0.18 | +9.76 | +14.85 |
| F33 | -121.354 | -0.30 | +10.60 | +16.41 |
| F34 | -122.164 | +0.51 | +10.53 | +16.10 |
| F35 | -122.177 | +0.52 | +10.27 | +15.55 |
| F36 | -122.276 | +0.62 | +6.51 | +13.29 |
| F37 | -121.564 | -0.09 | +10.26 | +16.78 |
| F38 | -122.232 | +0.57 | +6.13 | +12.63 |
| F39 | -121.602 | -0.06 | +10.16 | +15.45 |
| F40 | -120.737 | -0.92 | +5.53 | +7.82 |

The Madelung potentials are Ewald sums over point charges at the other nuclei. A higher one binds electrons more tightly, but it leaves out the atom's own charge and the shapes of its neighbours, so it need not follow small shifts. Their energy, E = ½ Σ qV, is -7.53 eV per atom with the Bader charges and -18.73 with the nominal ones.

## Thermal expansion and heat capacity of polymorph S3

The phonons here are calculated in the learned interatomic potential that was used for the structure search.

A harmonic crystal doesn't expand. A real one does because its frequencies change with strain, so that straining it can lower the phonons' free energy at the cost of some elastic energy. Two routes are taken. The first expands to first order about the static structure, which gives every direction. The second finds the least of the free energy over several volumes, which also gives the bulk modulus against temperature, but it keeps the static shape of the cell at each volume. Neither includes the change of frequency that the phonons' own amplitudes bring.

### Polymorph S3

The structure (P1, 52 atoms) was taken from DFT and relaxed again in the learned potential, since phonons need a structure at rest in the forces that are used. Its volume went from 13.113 to 13.176 Å³ per atom, a change of 0.5%, and the furthest that an atom moved within the cell was 0.570 Å. The conventional cell is then a = 5.286, b = 9.602 and c = 13.774 Å, with α = 80.0°, β = 84.5° and γ = 90.0°.

The force constants come from moving each of the 52 atoms of the primitive cell by ±0.02 Å along three axes, in a supercell of 416 atoms whose shortest repeat is 18.2 Å. On a mesh of 12×6×4 wave vectors, which avoids Γ, the frequencies reach 24.84 THz and average 9.23 THz. The lowest is 0.22 THz, so none on this mesh is imaginary.

The softest interpolated modes were calculated again in supercells that hold their wave vectors, which are given in the conventional cell's reciprocal axes.

| q | Atoms in the supercell | Lowest mode as interpolated (THz) | Calculated directly (THz) |
| --- | --- | --- | --- |
| (0, 0, −1/5) | 260 | 0.08i | 0.17 |
| (0, 0, 1/2) | 104 | 0.12i | 0.30 |

The mesh's modes are spread as follows, per atom of the crystal. Each mode is divided among the elements by their shares of its kinetic energy.

| Frequency (THz) | All | F | V | Co |
| --- | --- | --- | --- | --- |
| 0.00 to 0.83 | 0.0111 | 0.0061 | 0.0012 | 0.0037 |
| 0.83 to 1.66 | 0.0841 | 0.0535 | 0.0157 | 0.0148 |
| 1.66 to 2.48 | 0.1270 | 0.0854 | 0.0076 | 0.0339 |
| 2.48 to 3.31 | 0.1616 | 0.1170 | 0.0052 | 0.0394 |
| 3.31 to 4.14 | 0.1732 | 0.1281 | 0.0028 | 0.0423 |
| 4.14 to 4.97 | 0.2073 | 0.1598 | 0.0028 | 0.0447 |
| 4.97 to 5.80 | 0.2051 | 0.1579 | 0.0024 | 0.0449 |
| 5.80 to 6.62 | 0.2196 | 0.1702 | 0.0054 | 0.0440 |
| 6.62 to 7.45 | 0.1836 | 0.1502 | 0.0026 | 0.0308 |
| 7.45 to 8.28 | 0.1528 | 0.1276 | 0.0039 | 0.0212 |
| 8.28 to 9.11 | 0.1521 | 0.1260 | 0.0061 | 0.0200 |
| 9.11 to 9.94 | 0.2374 | 0.1990 | 0.0142 | 0.0242 |
| 9.94 to 10.76 | 0.1353 | 0.1069 | 0.0023 | 0.0261 |
| 10.76 to 11.59 | 0.1102 | 0.0732 | 0.0020 | 0.0350 |
| 11.59 to 12.42 | 0.0970 | 0.0525 | 0.0004 | 0.0441 |
| 12.42 to 13.25 | 0.0867 | 0.0583 | 0.0002 | 0.0281 |
| 13.25 to 14.07 | 0.0748 | 0.0612 | 0.0002 | 0.0134 |
| 14.07 to 14.90 | 0.0880 | 0.0748 | 0.0001 | 0.0132 |
| 14.90 to 15.73 | 0.0972 | 0.0781 | 0.0002 | 0.0190 |
| 15.73 to 16.56 | 0.0303 | 0.0239 | 0.0000 | 0.0063 |
| 16.56 to 17.39 | 0.0381 | 0.0326 | 0.0000 | 0.0054 |
| 17.39 to 18.21 | 0.0466 | 0.0414 | 0.0000 | 0.0052 |
| 18.21 to 19.04 | 0.0609 | 0.0554 | 0.0000 | 0.0055 |
| 19.04 to 19.87 | 0.0278 | 0.0260 | 0.0000 | 0.0018 |
| 20.70 to 21.53 | 0.0385 | 0.0363 | 0.0020 | 0.0002 |
| 21.53 to 22.35 | 0.0385 | 0.0294 | 0.0002 | 0.0089 |
| 22.35 to 23.18 | 0.0032 | 0.0021 | 0.0011 | 0.0000 |
| 23.18 to 24.01 | 0.0777 | 0.0542 | 0.0231 | 0.0004 |
| 24.01 to 24.84 | 0.0345 | 0.0206 | 0.0136 | 0.0002 |

#### Heat capacity and entropy

With x = hν/kT, a mode adds k·x²eˣ/(eˣ − 1)² to the heat capacity, k[x/(eˣ − 1) − ln(1 − e⁻ˣ)] to the entropy, and hν/2 + kT ln(1 − e⁻ˣ) to the free energy. These are averaged over the mesh, and given per atom. The mean square frequency is 117.30 THz², which corresponds to a Debye temperature of (h/k)·√(5⟨ν²⟩/3) = 671 K.

| T (K) | Free energy (meV) | Energy (meV) | Entropy (k) | Cv (k) | Cv (J/(g K)) |
| --- | --- | --- | --- | --- | --- |
| 0 | 57.28 | 57.28 | 0.0000 | 0.0000 | 0.0000 |
| 30 | 57.22 | 57.43 | 0.0828 | 0.1851 | 0.0552 |
| 40 | 57.12 | 57.65 | 0.1531 | 0.3124 | 0.0931 |
| 50 | 56.95 | 57.97 | 0.2377 | 0.4524 | 0.1348 |
| 75 | 56.17 | 59.34 | 0.4897 | 0.8140 | 0.2425 |
| 100 | 54.82 | 61.46 | 0.7706 | 1.1474 | 0.3418 |
| 125 | 52.85 | 64.25 | 1.0582 | 1.4329 | 0.4269 |
| 150 | 50.26 | 67.60 | 1.3411 | 1.6706 | 0.4977 |
| 200 | 43.32 | 75.62 | 1.8740 | 2.0281 | 0.6042 |
| 250 | 34.19 | 84.91 | 2.3545 | 2.2717 | 0.6768 |
| 300 | 23.10 | 95.09 | 2.7845 | 2.4405 | 0.7271 |
| 350 | 10.26 | 105.87 | 3.1702 | 2.5601 | 0.7627 |
| 400 | −4.16 | 117.10 | 3.5180 | 2.6469 | 0.7886 |
| 450 | −20.01 | 128.65 | 3.8336 | 2.7113 | 0.8078 |
| 500 | −37.16 | 140.44 | 4.1219 | 2.7601 | 0.8223 |
| 600 | −74.93 | 164.54 | 4.6316 | 2.8276 | 0.8424 |
| 700 | −116.78 | 189.11 | 5.0709 | 2.8706 | 0.8552 |
| 800 | −162.17 | 213.97 | 5.4563 | 2.8995 | 0.8639 |
| 900 | −210.70 | 239.05 | 5.7990 | 2.9198 | 0.8699 |
| 1000 | −262.02 | 264.28 | 6.1074 | 2.9345 | 0.8743 |

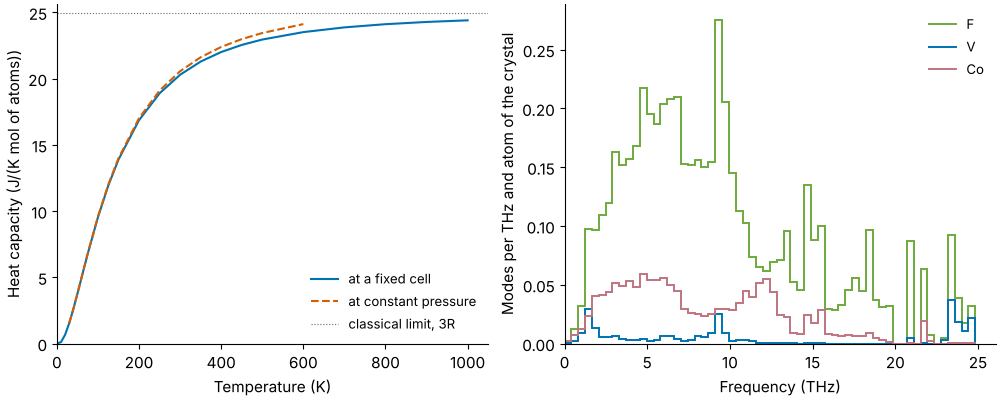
The lattice's heat capacity in S3 (left), and the density of the phonons from which it comes, divided among the elements by their shares of each mode's kinetic energy (right). The curve at constant pressure ends before the strain from warming passes 1.7% in the mean or 3% in one direction.

#### Stiffness

The cell was strained by ±0.6% in each of the six Voigt directions, with shears as engineering strains, and its atoms were relaxed each time. x, y and z are the Cartesian axes in which the conventional cell's unit vectors are a = (−0.999, 0.000, 0.047), b = (0.000, −1.000, −0.003), c = (−0.051, −0.177, 0.983). Stresses are in GPa, and positive in tension.

| Strain | xx | yy | zz | yz | xz | xy | Energy (meV/atom) | Largest shift (Å) |
| --- | --- | --- | --- | --- | --- | --- | --- | --- |
| +xx | 0.441 | 0.159 | 0.025 | 0.001 | −0.011 | 0.001 | 0.111 | 0.025 |
| −xx | −0.450 | −0.170 | −0.029 | −0.001 | 0.010 | −0.001 | 0.112 | 0.025 |
| +yy | 0.160 | 0.327 | 0.019 | 0.001 | −0.011 | 0.003 | 0.081 | 0.029 |
| −yy | −0.169 | −0.340 | −0.023 | 0.000 | 0.011 | −0.004 | 0.084 | 0.028 |
| +zz | 0.025 | 0.019 | 0.148 | 0.004 | −0.008 | 0.001 | 0.038 | 0.037 |
| −zz | −0.030 | −0.023 | −0.179 | −0.004 | 0.009 | −0.002 | 0.043 | 0.038 |
| +yz | 0.001 | −0.001 | 0.001 | 0.067 | 0.008 | −0.014 | 0.018 | 0.017 |
| −yz | −0.001 | −0.001 | −0.007 | −0.066 | −0.008 | 0.014 | 0.017 | 0.017 |
| +xz | −0.011 | −0.011 | −0.011 | 0.009 | 0.030 | 0.001 | 0.009 | 0.036 |
| −xz | 0.010 | 0.010 | 0.006 | −0.007 | −0.034 | −0.001 | 0.010 | 0.036 |
| +xy | 0.000 | 0.003 | 0.001 | −0.013 | 0.001 | 0.332 | 0.083 | 0.015 |
| −xy | −0.002 | −0.004 | −0.002 | 0.014 | −0.002 | −0.332 | 0.083 | 0.015 |

Each column of the stiffness is the difference between two such stresses over 0.012. So C₁₁ = (0.441 − (−0.450))/0.012 = 74.2 GPa. Making the matrix symmetric and giving it the relaxed structure's symmetry changes no entry by more than 0.1 GPa.

| C (GPa) | xx | yy | zz | yz | xz | xy |
| --- | --- | --- | --- | --- | --- | --- |
| xx | 74.2 | 27.4 | 4.5 | 0.2 | −1.7 | 0.2 |
| yy | 27.4 | 55.5 | 3.5 | 0.0 | −1.8 | 0.6 |
| zz | 4.5 | 3.5 | 27.2 | 0.7 | −1.4 | 0.2 |
| yz | 0.2 | 0.0 | 0.7 | 11.0 | 1.3 | −2.3 |
| xz | −1.7 | −1.8 | −1.4 | 1.3 | 5.3 | 0.2 |
| xy | 0.2 | 0.6 | 0.2 | −2.3 | 0.2 | 55.3 |

Its least eigenvalue is 4.9 GPa, so it resists every strain. Its inverse is the compliance S, and one over the sum of S's upper left nine entries is the static bulk modulus under even pressure, 18.3 GPa.

#### Grüneisen parameters

The force constants were calculated again in each of the twelve strained cells. A mode with eigenvector e and angular frequency ω then has γᵢ = −⟨e|∂D/∂εᵢ|e⟩/(2ω²) = −∂ln ω/∂εᵢ, where D is the dynamical matrix, and its volume parameter is the mean of γ along x, y and z. The optical modes at Γ are these. Modes within 0.005 THz share their mean. No separate long-range electric term is added to the phonons, so the splitting of longitudinal from transverse optical modes is missing at Γ and rough near it.

| Mode | THz | Mostly | γ xx | γ yy | γ zz | γ volume |
| --- | --- | --- | --- | --- | --- | --- |
| 4 | 1.18 | F 59% | 1.29 | 1.78 | 1.21 | 1.43 |
| 5 | 1.37 | F 51% | 0.34 | 1.95 | 3.28 | 1.86 |
| 6 | 1.43 | F 69% | 1.43 | 2.59 | 2.69 | 2.23 |
| 7 | 1.49 | F 70% | 1.38 | 3.70 | 4.64 | 3.24 |
| 8 | 1.81 | F 64% | 0.28 | 2.13 | 1.63 | 1.35 |
| 9 | 1.92 | F 68% | 0.00 | 1.46 | 1.42 | 0.96 |
| 10 | 2.03 | F 58% | 0.24 | 0.84 | 0.93 | 0.67 |
| 11 | 2.13 | F 93% | 1.44 | 1.66 | 2.13 | 1.74 |
| 12 | 2.25 | F 64% | −0.12 | 2.66 | 2.88 | 1.81 |
| 13 | 2.43 | F 64% | 0.13 | 1.81 | 1.65 | 1.19 |
| 14 | 2.50 | F 59% | 0.42 | 0.64 | 1.87 | 0.98 |
| 15 | 2.70 | F 78% | 0.21 | 1.22 | 1.14 | 0.85 |
| 16 | 2.81 | F 80% | −0.43 | 0.65 | 0.79 | 0.34 |
| 17 | 2.92 | F 71% | 0.20 | 0.76 | 2.26 | 1.07 |
| 18 | 2.95 | F 88% | 0.10 | 1.21 | 2.43 | 1.24 |
| 19 | 3.10 | F 78% | 1.03 | 0.31 | 2.63 | 1.32 |
| 20 | 3.25 | F 82% | 0.04 | 0.74 | 1.07 | 0.61 |
| 21 | 3.37 | F 79% | 0.36 | 0.84 | 1.49 | 0.90 |
| 22 | 3.40 | F 81% | 0.89 | 1.56 | 1.09 | 1.18 |
| 23 | 3.56 | F 82% | 0.73 | 1.53 | 1.34 | 1.20 |
| 24 | 3.60 | F 83% | 0.40 | 0.86 | 0.88 | 0.71 |
| 25 | 3.66 | F 83% | 0.66 | 0.90 | 0.50 | 0.69 |
| 26 | 3.78 | F 78% | 0.77 | 0.96 | 0.55 | 0.76 |
| 27 | 3.89 | F 73% | 0.66 | 0.87 | 0.71 | 0.75 |
| 28 | 3.93 | F 73% | 0.61 | 0.70 | 1.50 | 0.94 |
| 29 | 4.04 | F 71% | 0.58 | 0.99 | 0.91 | 0.83 |
| 30 | 4.08 | F 77% | 0.96 | 1.15 | 0.30 | 0.80 |
| 31 | 4.19 | F 95% | 3.40 | 2.68 | 0.21 | 2.10 |
| 32 | 4.35 | F 78% | 0.27 | 0.89 | 0.60 | 0.58 |
| 33 | 4.48 | F 77% | 0.24 | 0.05 | 0.55 | 0.28 |
| 34 | 4.48 | F 76% | 0.11 | 0.09 | 0.49 | 0.23 |
| 35 | 4.56 | F 71% | −0.15 | 0.36 | 0.74 | 0.32 |
| 36 | 4.63 | F 80% | 0.09 | 0.47 | 0.92 | 0.50 |
| 37 | 4.69 | F 77% | −0.85 | 0.44 | 0.52 | 0.04 |
| 38 | 4.72 | F 72% | 0.24 | 0.44 | 0.31 | 0.33 |
| 39 | 4.96 | F 84% | −0.10 | 0.52 | 0.21 | 0.21 |
| 40 | 4.99 | F 86% | 0.52 | 1.74 | 0.14 | 0.80 |
| 41 | 5.09 | F 90% | −0.37 | 0.65 | 0.18 | 0.15 |
| 42 | 5.21 | F 87% | 0.26 | 0.31 | 0.39 | 0.32 |
| 43 | 5.24 | F 73% | −0.14 | 0.00 | 0.27 | 0.04 |
| 44 | 5.27 | F 75% | 0.10 | 0.07 | 0.24 | 0.13 |
| 45 | 5.33 | F 73% | 0.69 | 0.85 | 0.32 | 0.62 |
| 46 | 5.35 | F 64% | −0.05 | 0.46 | 0.33 | 0.25 |
| 47 | 5.38 | F 83% | 0.41 | 0.78 | 0.36 | 0.52 |
| 48 | 5.48 | F 81% | 0.14 | 0.71 | 0.46 | 0.44 |
| 49 | 5.66 | F 75% | −0.15 | 0.47 | 0.12 | 0.15 |
| 50 | 5.67 | F 76% | 0.02 | 0.39 | 0.36 | 0.26 |
| 51 | 5.87 | F 81% | 0.00 | 0.39 | −0.10 | 0.10 |
| 52 | 5.95 | F 94% | −0.24 | 0.55 | 0.45 | 0.25 |
| 53 | 6.04 | F 76% | −0.53 | 0.13 | 0.22 | −0.06 |
| 54 | 6.11 | F 75% | 0.20 | 0.29 | 0.08 | 0.19 |
| 55 | 6.16 | F 66% | −0.45 | 0.15 | 0.05 | −0.08 |
| 56 | 6.18 | F 75% | 0.22 | 0.36 | 0.20 | 0.26 |
| 57 | 6.22 | F 83% | −0.30 | 0.15 | 0.09 | −0.02 |
| 58 | 6.30 | F 60% | 0.14 | 0.19 | 0.04 | 0.13 |
| 59 | 6.35 | F 76% | 0.12 | 0.47 | 0.33 | 0.31 |
| 60 | 6.38 | F 78% | −0.13 | 0.69 | 0.18 | 0.25 |
| 61 | 6.52 | F 77% | −0.36 | 0.10 | 0.37 | 0.03 |
| 62 | 6.56 | F 74% | −0.31 | 0.18 | 0.45 | 0.11 |
| 63 | 6.79 | F 85% | −0.44 | 0.14 | 0.12 | −0.06 |
| 64 | 6.87 | F 84% | 0.10 | 0.45 | 0.23 | 0.26 |
| 65 | 6.90 | F 81% | 0.04 | 0.48 | 0.37 | 0.30 |
| 66 | 6.97 | F 75% | −0.08 | 0.99 | 0.08 | 0.33 |
| 67 | 7.04 | F 81% | 0.27 | 0.54 | 0.31 | 0.37 |
| 68 | 7.07 | F 80% | 0.02 | 0.22 | 0.34 | 0.19 |
| 69 | 7.20 | F 85% | −0.46 | 0.56 | 0.30 | 0.13 |
| 70 | 7.38 | F 85% | −0.10 | 0.71 | −0.01 | 0.20 |
| 71 | 7.44 | F 84% | −0.13 | 0.21 | 0.46 | 0.18 |
| 72 | 7.52 | F 74% | 0.28 | 0.21 | 0.05 | 0.18 |
| 73 | 7.55 | F 76% | 0.51 | 0.55 | 0.22 | 0.43 |
| 74 | 7.67 | F 87% | 0.72 | 1.00 | 0.18 | 0.63 |
| 75 | 7.77 | F 83% | 0.45 | 0.39 | 0.11 | 0.32 |
| 76 | 7.84 | F 74% | 0.70 | 0.49 | 0.21 | 0.46 |
| 77 | 7.97 | F 74% | −0.18 | 0.25 | 0.18 | 0.08 |
| 78 | 8.06 | F 77% | 0.14 | 0.56 | 0.44 | 0.38 |
| 79 | 8.09 | F 75% | 0.08 | 0.57 | 0.21 | 0.29 |
| 80 | 8.38 | F 84% | 0.10 | 0.36 | 0.04 | 0.17 |
| 81 | 8.41 | F 83% | 0.28 | 0.49 | 0.13 | 0.30 |
| 82 | 8.56 | F 93% | 0.48 | 0.60 | 0.32 | 0.47 |
| 83 | 8.65 | F 84% | −0.93 | 0.56 | −0.35 | −0.24 |
| 84 | 8.73 | F 88% | −1.97 | 0.46 | −0.36 | −0.63 |
| 85 | 8.82 | F 78% | −0.37 | 0.44 | 0.07 | 0.05 |
| 86 | 8.95 | F 75% | 0.36 | 0.38 | 0.16 | 0.30 |
| 87 | 9.00 | F 72% | 0.41 | 0.24 | 0.16 | 0.27 |
| 88 | 9.17 | F 83% | 0.05 | 0.19 | −0.14 | 0.04 |
| 89 | 9.30 | F 80% | 0.16 | 0.33 | 0.04 | 0.17 |
| 90 | 9.32 | F 85% | −0.13 | 0.16 | 0.08 | 0.04 |
| 91 | 9.34 | F 79% | 0.20 | 0.37 | 0.03 | 0.20 |
| 92 | 9.39 | F 89% | 0.19 | 0.36 | 0.12 | 0.22 |
| 93 | 9.40 | F 76% | 0.19 | 0.36 | 0.12 | 0.22 |
| 94 | 9.43 | F 94% | 1.00 | 0.91 | 0.07 | 0.66 |
| 95 | 9.50 | F 83% | 0.74 | 0.68 | 0.14 | 0.52 |
| 96 | 9.54 | F 86% | 0.46 | 0.56 | 0.17 | 0.40 |
| 97 | 9.56 | F 80% | 0.81 | 0.51 | 0.18 | 0.50 |
| 98 | 9.70 | F 67% | 0.65 | 0.60 | 0.16 | 0.47 |
| 99 | 9.74 | F 85% | 1.29 | 0.76 | 0.10 | 0.72 |
| 100 | 9.90 | F 80% | 1.08 | 0.71 | 0.20 | 0.66 |
| 101 | 10.06 | F 85% | 0.35 | 0.39 | 0.27 | 0.33 |
| 102 | 10.18 | F 82% | 0.66 | 0.70 | 0.01 | 0.46 |
| 103 | 10.23 | F 81% | 0.40 | 0.35 | 0.27 | 0.34 |
| 104 | 10.37 | F 78% | 0.74 | 0.71 | 0.27 | 0.58 |
| 105 | 10.40 | F 74% | 0.89 | 0.73 | 0.18 | 0.60 |
| 106 | 10.44 | F 76% | 1.11 | 0.90 | 0.19 | 0.74 |
| 107 | 10.65 | F 74% | 0.70 | 0.49 | 0.10 | 0.43 |
| 108 | 10.73 | F 76% | 0.66 | 0.61 | 0.41 | 0.56 |
| 109 | 10.83 | F 85% | 0.28 | 0.38 | 0.64 | 0.43 |
| 110 | 11.10 | F 67% | 0.58 | 0.59 | 0.24 | 0.47 |
| 111 | 11.23 | F 77% | 0.56 | 0.55 | 0.20 | 0.44 |
| 112 | 11.36 | F 62% | 0.63 | 0.59 | 0.30 | 0.51 |
| 113 | 11.41 | F 60% | 0.53 | 0.49 | 0.20 | 0.41 |
| 114 | 11.59 | F 65% | 0.88 | 0.73 | 0.10 | 0.57 |
| 115 | 11.87 | F 52% | 1.45 | 0.63 | 0.09 | 0.72 |
| 116 | 11.93 | Co 65% | 1.15 | 1.54 | −0.06 | 0.88 |
| 117 | 12.03 | F 60% | 1.57 | 0.75 | 0.07 | 0.80 |
| 118 | 12.24 | Co 61% | 1.80 | 1.25 | 0.02 | 1.02 |
| 119 | 12.56 | F 78% | −0.20 | 0.09 | 0.44 | 0.11 |
| 120 | 12.85 | F 72% | 0.41 | 0.26 | 0.14 | 0.27 |
| 121 | 12.86 | F 58% | 1.01 | 0.73 | 0.01 | 0.59 |
| 122 | 13.17 | F 78% | 0.24 | 0.46 | 0.12 | 0.27 |
| 123 | 13.21 | F 77% | −0.02 | 0.45 | 0.18 | 0.20 |
| 124 | 13.49 | F 82% | −0.32 | 0.06 | 0.16 | −0.04 |
| 125 | 13.51 | F 85% | 0.56 | 0.74 | 0.23 | 0.51 |
| 126 | 14.27 | F 85% | 0.27 | 0.32 | 0.30 | 0.29 |
| 127 | 14.44 | F 86% | −0.33 | 0.31 | 0.22 | 0.07 |
| 128 | 14.56 | F 85% | 0.16 | 0.51 | 0.20 | 0.29 |
| 129 | 14.76 | F 86% | 0.29 | 0.21 | 0.21 | 0.24 |
| 130 | 14.80 | F 87% | 1.13 | 0.57 | 0.16 | 0.62 |
| 131 | 14.97 | F 87% | 0.62 | 0.81 | 0.04 | 0.49 |
| 132 | 15.04 | F 79% | −0.43 | 0.17 | 0.36 | 0.03 |
| 133 | 15.08 | F 84% | −0.09 | 0.02 | 0.16 | 0.03 |
| 134 | 15.47 | F 76% | −0.21 | −0.03 | 0.42 | 0.06 |
| 135 | 15.71 | F 88% | 0.04 | 0.07 | 0.15 | 0.09 |
| 136 | 15.74 | F 82% | 0.49 | 0.33 | −0.05 | 0.26 |
| 137 | 15.81 | F 81% | 0.08 | 0.81 | −0.16 | 0.24 |
| 138 | 16.18 | F 82% | −0.08 | −0.18 | 0.35 | 0.03 |
| 139 | 17.36 | F 85% | 0.62 | 0.32 | 0.04 | 0.33 |
| 140 | 17.45 | F 78% | −0.16 | −0.03 | 0.30 | 0.04 |
| 141 | 17.54 | F 89% | 0.25 | 0.15 | 0.22 | 0.21 |
| 142 | 18.46 | F 89% | 0.41 | 0.19 | 0.03 | 0.21 |
| 143 | 18.54 | F 96% | 0.29 | 0.28 | 0.13 | 0.23 |
| 144 | 19.09 | F 88% | 0.26 | 0.04 | −0.03 | 0.09 |
| 145 | 19.24 | F 88% | 0.32 | 0.09 | −0.03 | 0.13 |
| 146 | 19.64 | F 99% | 0.09 | 0.05 | −0.03 | 0.04 |
| 147 | 20.82 | F 95% | 0.03 | 0.03 | 0.01 | 0.02 |
| 148 | 20.90 | F 95% | 0.03 | 0.02 | 0.12 | 0.06 |
| 149 | 21.69 | F 77% | 0.13 | 0.07 | 0.09 | 0.10 |
| 150 | 22.07 | F 76% | 0.14 | 0.07 | 0.14 | 0.12 |
| 151 | 23.04 | F 63% | −0.05 | −0.12 | 0.06 | −0.04 |
| 152 | 23.25 | F 67% | −0.04 | 0.00 | 0.11 | 0.03 |
| 153 | 23.47 | F 75% | 0.01 | −0.02 | 0.08 | 0.02 |
| 154 | 23.54 | F 65% | −0.05 | 0.06 | 0.11 | 0.04 |
| 155 | 23.84 | F 73% | 0.02 | 0.04 | 0.10 | 0.06 |
| 156 | 24.85 | F 56% | 0.07 | 0.07 | 0.02 | 0.05 |

Over the whole mesh, with the branches numbered by frequency at each wave vector:

| Branch | Range (THz) | Mean γ | Its standard deviation | Heat capacity at 300 K (k) | Mostly |
| --- | --- | --- | --- | --- | --- |
| 1 | 0.22 to 1.37 | 3.51 | 1.99 | 0.998 | F 60% |
| 2 | 0.33 to 1.48 | 2.33 | 1.07 | 0.997 | F 63% |
| 3 | 0.57 to 1.56 | 2.33 | 0.61 | 0.996 | F 64% |
| 4 | 1.08 to 1.72 | 1.96 | 0.48 | 0.995 | F 65% |
| 5 | 1.14 to 1.93 | 1.52 | 0.46 | 0.994 | F 62% |
| 6 | 1.38 to 1.99 | 1.49 | 0.46 | 0.994 | F 62% |
| 7 | 1.47 to 2.10 | 1.45 | 0.36 | 0.993 | F 63% |
| 8 | 1.69 to 2.17 | 1.39 | 0.29 | 0.992 | F 64% |
| 9 | 1.92 to 2.26 | 1.51 | 0.36 | 0.991 | F 71% |
| 10 | 2.03 to 2.37 | 1.52 | 0.23 | 0.990 | F 71% |
| 11 | 2.09 to 2.53 | 1.23 | 0.21 | 0.988 | F 76% |
| 12 | 2.24 to 2.68 | 1.22 | 0.36 | 0.987 | F 72% |
| 13 | 2.36 to 2.91 | 1.04 | 0.20 | 0.985 | F 64% |
| 14 | 2.52 to 2.95 | 1.06 | 0.18 | 0.984 | F 63% |
| 15 | 2.64 to 3.08 | 0.84 | 0.23 | 0.983 | F 74% |
| 16 | 2.74 to 3.13 | 0.70 | 0.24 | 0.982 | F 73% |
| 17 | 2.83 to 3.20 | 0.74 | 0.28 | 0.981 | F 75% |
| 18 | 2.92 to 3.27 | 0.69 | 0.24 | 0.980 | F 74% |
| 19 | 2.99 to 3.34 | 0.78 | 0.25 | 0.979 | F 75% |
| 20 | 3.07 to 3.43 | 0.76 | 0.20 | 0.977 | F 74% |
| 21 | 3.19 to 3.49 | 0.71 | 0.19 | 0.976 | F 72% |
| 22 | 3.25 to 3.59 | 0.77 | 0.18 | 0.975 | F 75% |
| 23 | 3.36 to 3.69 | 0.72 | 0.16 | 0.973 | F 73% |
| 24 | 3.43 to 3.80 | 0.73 | 0.14 | 0.972 | F 73% |
| 25 | 3.51 to 3.93 | 0.75 | 0.17 | 0.971 | F 75% |
| 26 | 3.58 to 4.02 | 0.82 | 0.16 | 0.969 | F 75% |
| 27 | 3.66 to 4.08 | 0.68 | 0.17 | 0.968 | F 74% |
| 28 | 3.75 to 4.13 | 0.68 | 0.12 | 0.967 | F 72% |
| 29 | 3.92 to 4.19 | 0.71 | 0.18 | 0.965 | F 74% |
| 30 | 4.05 to 4.27 | 0.77 | 0.19 | 0.963 | F 78% |
| 31 | 4.13 to 4.37 | 0.79 | 0.47 | 0.962 | F 78% |
| 32 | 4.24 to 4.47 | 0.69 | 0.29 | 0.960 | F 78% |
| 33 | 4.39 to 4.57 | 0.45 | 0.14 | 0.958 | F 75% |
| 34 | 4.47 to 4.61 | 0.46 | 0.11 | 0.957 | F 76% |
| 35 | 4.53 to 4.72 | 0.43 | 0.10 | 0.956 | F 77% |
| 36 | 4.63 to 4.78 | 0.47 | 0.11 | 0.954 | F 77% |
| 37 | 4.70 to 4.85 | 0.36 | 0.14 | 0.953 | F 75% |
| 38 | 4.72 to 4.88 | 0.41 | 0.11 | 0.952 | F 77% |
| 39 | 4.82 to 4.96 | 0.49 | 0.09 | 0.951 | F 80% |
| 40 | 4.88 to 4.99 | 0.48 | 0.08 | 0.949 | F 80% |
| 41 | 4.97 to 5.20 | 0.35 | 0.10 | 0.947 | F 78% |
| 42 | 5.05 to 5.22 | 0.32 | 0.06 | 0.946 | F 78% |
| 43 | 5.08 to 5.26 | 0.35 | 0.14 | 0.944 | F 78% |
| 44 | 5.16 to 5.36 | 0.33 | 0.09 | 0.943 | F 77% |
| 45 | 5.27 to 5.47 | 0.25 | 0.10 | 0.941 | F 78% |
| 46 | 5.34 to 5.50 | 0.21 | 0.11 | 0.940 | F 77% |
| 47 | 5.38 to 5.60 | 0.22 | 0.07 | 0.939 | F 77% |
| 48 | 5.43 to 5.66 | 0.25 | 0.09 | 0.937 | F 75% |
| 49 | 5.59 to 5.73 | 0.15 | 0.07 | 0.935 | F 75% |
| 50 | 5.66 to 5.80 | 0.22 | 0.10 | 0.933 | F 74% |
| 51 | 5.75 to 5.90 | 0.23 | 0.08 | 0.931 | F 77% |
| 52 | 5.79 to 5.95 | 0.18 | 0.06 | 0.930 | F 79% |
| 53 | 5.86 to 6.05 | 0.12 | 0.07 | 0.928 | F 77% |
| 54 | 5.94 to 6.11 | 0.17 | 0.08 | 0.926 | F 78% |
| 55 | 6.03 to 6.17 | 0.16 | 0.08 | 0.924 | F 75% |
| 56 | 6.09 to 6.22 | 0.12 | 0.09 | 0.923 | F 75% |
| 57 | 6.18 to 6.29 | 0.12 | 0.07 | 0.921 | F 77% |
| 58 | 6.24 to 6.35 | 0.18 | 0.06 | 0.920 | F 76% |
| 59 | 6.30 to 6.40 | 0.18 | 0.06 | 0.918 | F 78% |
| 60 | 6.34 to 6.49 | 0.22 | 0.09 | 0.917 | F 80% |
| 61 | 6.45 to 6.61 | 0.24 | 0.07 | 0.914 | F 80% |
| 62 | 6.51 to 6.68 | 0.21 | 0.10 | 0.912 | F 80% |
| 63 | 6.61 to 6.79 | 0.22 | 0.13 | 0.909 | F 80% |
| 64 | 6.65 to 6.86 | 0.21 | 0.09 | 0.908 | F 80% |
| 65 | 6.82 to 6.92 | 0.23 | 0.07 | 0.905 | F 83% |
| 66 | 6.89 to 6.96 | 0.31 | 0.06 | 0.903 | F 82% |
| 67 | 6.95 to 7.03 | 0.32 | 0.04 | 0.902 | F 80% |
| 68 | 7.00 to 7.13 | 0.34 | 0.06 | 0.900 | F 81% |
| 69 | 7.06 to 7.22 | 0.23 | 0.09 | 0.898 | F 85% |
| 70 | 7.09 to 7.40 | 0.29 | 0.06 | 0.896 | F 82% |
| 71 | 7.19 to 7.45 | 0.33 | 0.08 | 0.893 | F 82% |
| 72 | 7.31 to 7.61 | 0.30 | 0.13 | 0.889 | F 85% |
| 73 | 7.55 to 7.69 | 0.30 | 0.09 | 0.885 | F 84% |
| 74 | 7.62 to 7.74 | 0.33 | 0.12 | 0.883 | F 84% |
| 75 | 7.71 to 7.86 | 0.29 | 0.10 | 0.880 | F 85% |
| 76 | 7.81 to 7.99 | 0.22 | 0.09 | 0.877 | F 84% |
| 77 | 7.89 to 8.08 | 0.27 | 0.12 | 0.875 | F 82% |
| 78 | 7.97 to 8.18 | 0.35 | 0.09 | 0.871 | F 82% |
| 79 | 8.07 to 8.28 | 0.41 | 0.11 | 0.869 | F 83% |
| 80 | 8.16 to 8.41 | 0.35 | 0.18 | 0.865 | F 86% |
| 81 | 8.31 to 8.60 | 0.41 | 0.06 | 0.861 | F 84% |
| 82 | 8.34 to 8.64 | 0.38 | 0.08 | 0.858 | F 84% |
| 83 | 8.52 to 8.73 | 0.35 | 0.10 | 0.855 | F 83% |
| 84 | 8.61 to 8.81 | 0.41 | 0.16 | 0.853 | F 83% |
| 85 | 8.71 to 8.97 | 0.36 | 0.22 | 0.849 | F 83% |
| 86 | 8.86 to 9.01 | 0.28 | 0.18 | 0.846 | F 81% |
| 87 | 8.97 to 9.12 | 0.30 | 0.10 | 0.842 | F 82% |
| 88 | 9.07 to 9.23 | 0.23 | 0.12 | 0.839 | F 82% |
| 89 | 9.17 to 9.30 | 0.26 | 0.08 | 0.837 | F 82% |
| 90 | 9.23 to 9.33 | 0.24 | 0.10 | 0.835 | F 84% |
| 91 | 9.28 to 9.43 | 0.26 | 0.08 | 0.833 | F 84% |
| 92 | 9.33 to 9.47 | 0.21 | 0.06 | 0.832 | F 82% |
| 93 | 9.38 to 9.49 | 0.23 | 0.08 | 0.830 | F 84% |
| 94 | 9.41 to 9.53 | 0.23 | 0.07 | 0.829 | F 84% |
| 95 | 9.47 to 9.66 | 0.28 | 0.07 | 0.827 | F 84% |
| 96 | 9.51 to 9.71 | 0.24 | 0.11 | 0.824 | F 83% |
| 97 | 9.55 to 9.80 | 0.32 | 0.14 | 0.822 | F 86% |
| 98 | 9.68 to 9.86 | 0.35 | 0.12 | 0.818 | F 85% |
| 99 | 9.76 to 9.91 | 0.35 | 0.11 | 0.816 | F 85% |
| 100 | 9.86 to 10.03 | 0.37 | 0.12 | 0.814 | F 83% |
| 101 | 9.99 to 10.16 | 0.40 | 0.08 | 0.810 | F 85% |
| 102 | 10.03 to 10.22 | 0.35 | 0.06 | 0.807 | F 82% |
| 103 | 10.11 to 10.36 | 0.32 | 0.08 | 0.803 | F 83% |
| 104 | 10.24 to 10.50 | 0.36 | 0.09 | 0.799 | F 80% |
| 105 | 10.32 to 10.55 | 0.38 | 0.11 | 0.796 | F 77% |
| 106 | 10.46 to 10.65 | 0.45 | 0.13 | 0.792 | F 72% |
| 107 | 10.62 to 10.96 | 0.45 | 0.10 | 0.785 | F 71% |
| 108 | 10.72 to 11.04 | 0.46 | 0.10 | 0.782 | F 70% |
| 109 | 10.89 to 11.18 | 0.50 | 0.12 | 0.777 | F 68% |
| 110 | 11.07 to 11.22 | 0.41 | 0.08 | 0.773 | F 67% |
| 111 | 11.17 to 11.46 | 0.55 | 0.16 | 0.767 | F 65% |
| 112 | 11.25 to 11.64 | 0.66 | 0.17 | 0.762 | F 62% |
| 113 | 11.42 to 11.87 | 0.61 | 0.13 | 0.756 | F 60% |
| 114 | 11.54 to 11.99 | 0.70 | 0.12 | 0.751 | F 56% |
| 115 | 11.81 to 12.27 | 0.81 | 0.13 | 0.743 | F 54% |
| 116 | 11.92 to 12.31 | 0.85 | 0.12 | 0.738 | F 52% |
| 117 | 12.00 to 12.51 | 0.67 | 0.15 | 0.734 | F 56% |
| 118 | 12.17 to 12.61 | 0.70 | 0.16 | 0.728 | F 52% |
| 119 | 12.55 to 12.77 | 0.45 | 0.15 | 0.719 | F 63% |
| 120 | 12.63 to 12.89 | 0.51 | 0.11 | 0.714 | F 63% |
| 121 | 12.80 to 13.16 | 0.34 | 0.05 | 0.708 | F 73% |
| 122 | 13.00 to 13.35 | 0.27 | 0.05 | 0.699 | F 76% |
| 123 | 13.18 to 13.56 | 0.27 | 0.10 | 0.694 | F 77% |
| 124 | 13.41 to 13.69 | 0.27 | 0.12 | 0.686 | F 83% |
| 125 | 13.52 to 13.85 | 0.21 | 0.17 | 0.682 | F 84% |
| 126 | 13.81 to 14.28 | 0.42 | 0.13 | 0.669 | F 86% |
| 127 | 14.20 to 14.53 | 0.35 | 0.16 | 0.655 | F 85% |
| 128 | 14.49 to 14.66 | 0.22 | 0.05 | 0.648 | F 85% |
| 129 | 14.54 to 14.74 | 0.31 | 0.07 | 0.645 | F 85% |
| 130 | 14.66 to 14.97 | 0.38 | 0.15 | 0.639 | F 86% |
| 131 | 14.79 to 15.01 | 0.37 | 0.18 | 0.636 | F 85% |
| 132 | 14.90 to 15.22 | 0.09 | 0.04 | 0.629 | F 83% |
| 133 | 15.11 to 15.43 | 0.06 | 0.04 | 0.621 | F 81% |
| 134 | 15.36 to 15.58 | 0.06 | 0.05 | 0.615 | F 78% |
| 135 | 15.48 to 15.74 | 0.12 | 0.08 | 0.609 | F 77% |
| 136 | 15.60 to 15.83 | 0.18 | 0.06 | 0.605 | F 77% |
| 137 | 15.81 to 16.63 | 0.08 | 0.03 | 0.583 | F 79% |
| 138 | 16.26 to 17.06 | 0.22 | 0.08 | 0.567 | F 85% |
| 139 | 17.06 to 17.57 | 0.22 | 0.09 | 0.547 | F 88% |
| 140 | 17.31 to 17.63 | 0.22 | 0.05 | 0.543 | F 90% |
| 141 | 17.51 to 18.12 | 0.15 | 0.06 | 0.527 | F 86% |
| 142 | 18.15 to 18.44 | 0.16 | 0.06 | 0.514 | F 89% |
| 143 | 18.27 to 18.57 | 0.16 | 0.06 | 0.508 | F 93% |
| 144 | 18.40 to 19.02 | 0.13 | 0.06 | 0.501 | F 90% |
| 145 | 18.67 to 19.48 | 0.07 | 0.02 | 0.485 | F 91% |
| 146 | 18.98 to 19.64 | 0.05 | 0.01 | 0.472 | F 94% |
| 147 | 20.70 to 20.82 | 0.01 | 0.00 | 0.429 | F 94% |
| 148 | 20.80 to 20.90 | 0.04 | 0.01 | 0.426 | F 94% |
| 149 | 21.69 to 21.76 | 0.10 | 0.00 | 0.398 | F 77% |
| 150 | 21.77 to 22.05 | 0.11 | 0.00 | 0.393 | F 76% |
| 151 | 23.08 to 23.30 | −0.01 | 0.01 | 0.353 | F 71% |
| 152 | 23.27 to 23.47 | 0.02 | 0.02 | 0.348 | F 71% |
| 153 | 23.45 to 23.67 | 0.03 | 0.01 | 0.344 | F 70% |
| 154 | 23.55 to 24.07 | 0.06 | 0.01 | 0.338 | F 66% |
| 155 | 23.81 to 24.49 | 0.06 | 0.02 | 0.326 | F 63% |
| 156 | 24.41 to 24.84 | 0.07 | 0.02 | 0.315 | F 59% |

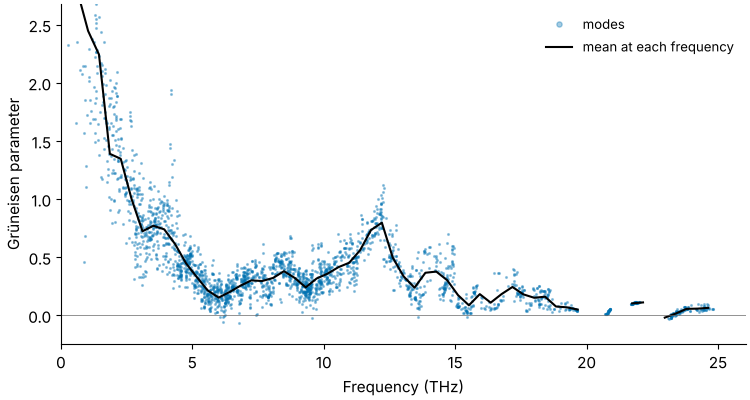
The volume Grüneisen parameters of 2,500 modes of S3 picked at random from the mesh, of which 21 lie outside the plot. A positive one softens as the crystal swells. Modes with a negative one hold 0.8% of the heat capacity at 300 K.

#### Expansion to first order

Warming at a fixed cell builds up a thermal pressure, positive in compression, whose slope with temperature is Σ c·γᵢ/V over the modes, where c is a mode's heat capacity. Letting the cell yield turns that into α = S·Σ c·γ/V. At 300 K, Cv = 2.4405 k per atom and V = 13.176 Å³ per atom, so Cv/V = 2.5573 MPa/K.

| Direction | γ, weighted by heat capacity | Thermal pressure's slope (MPa/K) | α (10⁻⁶/K) |
| --- | --- | --- | --- |
| xx | 0.366 | 0.935 | −0.10 |
| yy | 0.651 | 1.665 | 27.72 |
| zz | 0.534 | 1.365 | 47.47 |
| yz | 0.056 | 0.143 | 7.80 |
| xz | 0.001 | 0.003 | 20.58 |
| xy | 0.031 | 0.080 | 1.20 |

The first three add up to a volume coefficient of 75.1×10⁻⁶/K, and the shears are engineering strains. The tensor's principal values are −2.2, 27.0, 50.3×10⁻⁶/K. Zero-point motion alone swells the static cell by 1.05% in volume. The heat capacity at constant pressure adds T·V·α·C·α, which is 0.0321 k per atom at 300 K.

| T (K) | γ = αBV/Cv | α along a (10⁻⁶/K) | along b | along c | α volume | Volume over the static one (%) | Cp (J/(K mol of atoms)) |
| --- | --- | --- | --- | --- | --- | --- | --- |
| 30 | 1.843 | −0.94 | 5.76 | 13.33 | 19.59 | 1.070 | 1.541 |
| 40 | 1.519 | −1.36 | 8.13 | 18.54 | 27.23 | 1.094 | 2.602 |
| 50 | 1.291 | −1.69 | 10.18 | 22.74 | 33.54 | 1.124 | 3.770 |
| 75 | 0.963 | −2.19 | 14.40 | 29.91 | 45.02 | 1.223 | 6.793 |
| 100 | 0.803 | −2.32 | 17.70 | 34.26 | 52.88 | 1.346 | 9.585 |
| 125 | 0.713 | −2.21 | 20.28 | 37.14 | 58.67 | 1.486 | 11.983 |
| 150 | 0.657 | −1.99 | 22.28 | 39.17 | 63.05 | 1.638 | 13.985 |
| 200 | 0.593 | −1.55 | 25.01 | 41.79 | 69.02 | 1.970 | 17.014 |
| 250 | 0.557 | −1.21 | 26.68 | 43.36 | 72.71 | 2.325 | 19.097 |
| 300 | 0.536 | −0.97 | 27.74 | 44.36 | 75.08 | 2.695 | 20.558 |
| 350 | 0.522 | −0.79 | 28.45 | 45.04 | 76.68 | 3.074 | 21.610 |
| 400 | 0.512 | −0.67 | 28.94 | 45.51 | 77.79 | 3.461 | 22.389 |
| 450 | 0.505 | −0.58 | 29.29 | 45.86 | 78.60 | 3.852 | 22.981 |
| 500 | 0.500 | −0.51 | 29.55 | 46.11 | 79.20 | 4.246 | 23.443 |
| 600 | 0.493 | −0.42 | 29.90 | 46.46 | 80.01 | 5.043 | 24.114 |

Under 30 K the mesh is too coarse for the few modes that count. By 700 K the strain from warming has passed 1.7% in the mean or 3% in one direction, and a theory of first order gives no value.

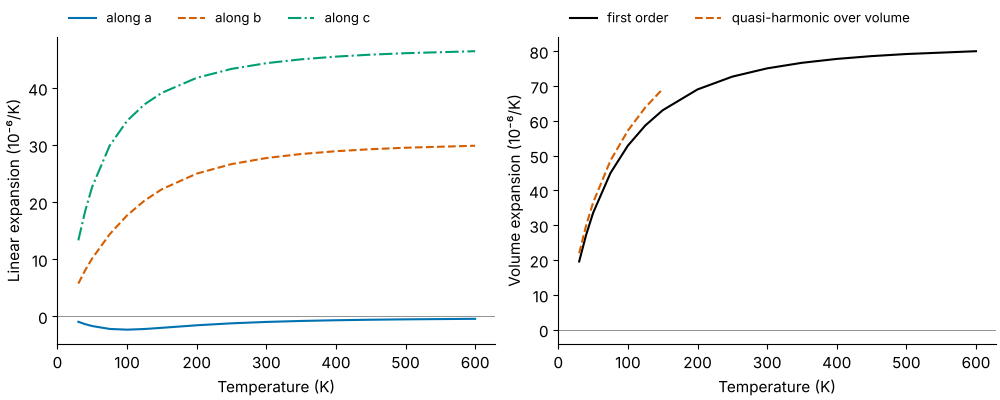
The coefficients of thermal expansion of S3, along the conventional cell's axes to first order (left) and of its volume (right). The first-order curves end before the strain from warming passes 1.7% in the mean or 3% in one direction. The quasi-harmonic curve ends where its least free energy leaves the volumes in the fit, or at 1,000 K.

#### The quasi-harmonic approximation over volume

At each of these volumes the cell's shape and the atoms were relaxed in the static potential, and the phonons were calculated again. Energies are in meV per atom, the static one being measured from the static minimum.

| Change (%) | Volume (Å³/atom) | Static energy | Static pressure (GPa) | Lowest mode (THz) | Mean (THz) | Phonons' free energy at 0 K | 300 K | 600 K | 900 K | In the fit |
| --- | --- | --- | --- | --- | --- | --- | --- | --- | --- | --- |
| −3.5 | 12.715 | 1.12 | 0.843 | 0.27 | 9.339 | 57.93 | 24.66 | −72.05 | −206.44 | yes |
| −2.0 | 12.912 | 0.34 | 0.433 | 0.26 | 9.290 | 57.63 | 23.97 | −73.32 | −208.32 | yes |
| −1.0 | 13.044 | 0.08 | 0.199 | 0.24 | 9.260 | 57.45 | 23.52 | −74.14 | −209.53 | yes |
| 0.0 | 13.176 | 0.00 | 0.000 | 0.22 | 9.234 | 57.28 | 23.10 | −74.93 | −210.69 | yes |
| 1.0 | 13.308 | 0.07 | −0.166 | 0.21 | 9.210 | 57.13 | 22.72 | −75.66 | −211.77 | yes |
| 2.0 | 13.439 | 0.26 | −0.298 | 0.16 | 9.189 | 57.01 | 22.36 | −76.33 | −212.77 | yes |
| 3.5 | 13.637 | 0.72 | −0.435 | 0.14i | 9.166 | 56.86 | 21.95 | −77.09 | −213.89 | no |
| 5.0 | 13.835 | 1.31 | −0.500 | 0.23i | 9.151 | 56.77 | 21.64 | −77.69 | −214.77 | no |
| 7.0 | 14.098 | 2.04 | −0.416 | 0.34i | 9.163 | 56.84 | 21.82 | −77.33 | −214.23 | no |
| 9.5 | 14.427 | 2.64 | −0.216 | 0.25i | 9.185 | 56.98 | 22.07 | −76.89 | −213.58 | no |

Modes that are imaginary or under 0.1 THz are left out of the sums, and take their entropy with them. So the fit uses the longest run of volumes round the static one in which a real lowest mode keeps a third of its frequency, the share that is left out changes by under 0.05%, the cell relaxed, and the results lie on smooth curves.

The static energy is fitted by a third-order Birch–Murnaghan curve, which gives the calculated pressures within 0.01 GPa, and the phonons' free energy by a parabola, which misses it at 300 K by at most 0.008 meV per atom. Their sum F is least at the equilibrium volume. There B = V·∂²F/∂V², α = (∂s/∂V)/B with s the entropy, and Cp = Cv + T·V·B·α².

| T (K) | Volume (Å³/atom) | B (GPa) | α volume (10⁻⁶/K) | The same to first order | Cp (J/(K mol of atoms)) |
| --- | --- | --- | --- | --- | --- |
| 0 | 13.3105 | 17.4 | 0.0 | 0.0 | 0.000 |
| 50 | 13.3219 | 17.0 | 36.5 | 33.5 | 3.813 |
| 75 | 13.3362 | 16.7 | 48.6 | 45.0 | 6.837 |
| 100 | 13.3539 | 16.4 | 57.2 | 52.9 | 9.631 |
| 125 | 13.3742 | 16.0 | 63.8 | 58.7 | 12.029 |
| 150 | 13.3965 | 15.7 | 69.2 | 63.0 | 14.030 |

By 200 K the least free energy has left the volumes in the fit, and no value is given.

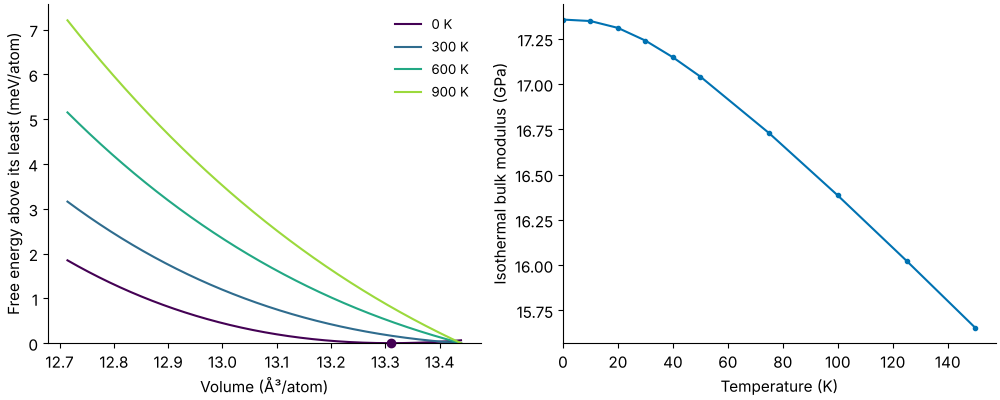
The fitted quasi-harmonic free energy of S3 against volume, each curve measured from its own lowest value, with a dot on each minimum that lies inside the range (left). The bulk modulus is the curvature at the minimum (right).

#### Error bars

The first-order calculation was repeated with a supercell of 208 atoms, a mesh of 8×4×4 and strains of ±1.0%. Its lowest mode is 0.26 THz. At 300 K the two runs give the following.

| Run | α along a (10⁻⁶/K) | along b | along c | α volume | γ = αBV/Cv | Static B (GPa) | Cp (J/(K mol of atoms)) | Entropy (J/(K mol of atoms)) |
| --- | --- | --- | --- | --- | --- | --- | --- | --- |
| Main | −0.97 | 27.74 | 44.36 | 75.08 | 0.54 | 18.25 | 20.56 | 23.15 |
| Repeated | −0.82 | 28.52 | 44.85 | 76.05 | 0.54 | 18.27 | 20.57 | 23.20 |

The route over volume ends at 150 K, so the two theories' difference there is carried to 300 K in proportion to the temperature.

| Value | Source | Arithmetic | Change |
| --- | --- | --- | --- |
| Volume expansion, first order (10⁻⁶/K) | supercell, mesh and strain | 76.05 − 75.08 | 0.97 |
| Volume expansion, first order (10⁻⁶/K) | the two theories | (69.18 − 63.05) × 300/150 | 12.26 |
| Grüneisen parameter, αBV/Cv | supercell, mesh and strain | 0.54 − 0.54 | 0.00 |
| Grüneisen parameter, αBV/Cv | the two theories | 12.26 × 0.0071, which is BV/Cv in 10⁶ K | 0.09 |
| Cp (J/(K mol of atoms)) | supercell, mesh and strain | 20.57 − 20.56 | 0.01 |
| Cp (J/(K mol of atoms)) | the expansion's bar | 2 × 12.30/79.55 × 0.27, which is Cp − Cv; 79.55 is the sum of the principal expansions without their signs | 0.08 |
| Vibrational entropy (J/(K mol of atoms)) | supercell, mesh and strain | 23.20 − 23.15 | 0.05 |
| Static bulk modulus (GPa) | supercell, mesh and strain | 18.27 − 18.25 | 0.02 |

A value's bar is the root of the sum of the squares of its changes, and at least one in the last place that is printed.

### The polymorph's values

| At 300 K | Value | Error bar | The bar covers |
| --- | --- | --- | --- |
| Volume expansion, first order (10⁻⁶/K) | 75.1 | ±12.3 | supercell, mesh and strain; the two theories |
| Grüneisen parameter, αBV/Cv | 0.54 | ±0.09 | supercell, mesh and strain; the two theories |
| Cp (J/(K mol of atoms)) | 20.56 | ±0.08 | supercell, mesh and strain; the expansion's bar |
| Vibrational entropy (J/(K mol of atoms)) | 23.15 | ±0.05 | supercell, mesh and strain |
| Static bulk modulus (GPa) | 18.3 | ±0.1 | supercell, mesh and strain |
| Cp (J/(g K)) | 0.737 | ±0.003 | supercell, mesh and strain; the expansion's bar |
| Debye temperature of the hot limit, from the mean square frequency (K) | 671 | not calculated | nothing |

The linear expansion of S3 at 300 K, to first order and in 10⁻⁶/K, is:

| Run | Along a | Along b | Along c | Least principal value | Middle | Greatest |
| --- | --- | --- | --- | --- | --- | --- |
| Main | −1.0 | 27.7 | 44.4 | −2.2 | 27.0 | 50.3 |
| Repeated with other settings | −0.8 | 28.5 | 44.9 | −1.8 | 28.0 | 49.8 |

As a test, six supercells were drawn from the harmonic phonons' own distribution of displacements, with zero-point motion. This is the rms force that the harmonic constants miss in them, as a share of the whole, at the first of 100, 300 and 600 K where it passes 40%. A large share need not shift an element's mean frequency much.

| T (K) | All atoms of S3 | F | V | Co |
| --- | --- | --- | --- | --- |
| 600 | 45% | 45% | 44% | 46% |

No bar covers anharmonicity beyond the quasi-harmonic level or the functional's error. For these phonons DFT's structure of S3 was relaxed afresh in the learned potential, which changed it by 0.5% in volume and up to 0.57 Å in an atom's place. The phonons are those of the result, which can differ from the search's structure too. With the force constants interpolated between the supercell's own wave vectors, S3 has imaginary modes down to 0.12i THz, which are left out of any sum that meets them. At q = (0, 0, 1/2) in the conventional cell's reciprocal axes, interpolation gives 0.12i THz, and a supercell that holds that wave vector gives 0.30 THz. So that mode is an artefact of the interpolation. The potential has no spins, so magnetic order, its heat capacity and its coupling to the lattice are left out. In S3 45% of the rms force at 600 K isn't harmonic, so its values at that temperature and above are rough. No separate long-range electric term is added to the phonons, so the splitting of longitudinal from transverse optical modes is missing at Γ and rough near it. Values above room temperature assume that the phase survives. The electrons' heat capacity is left out.

Relaxed in the learned potential, S3 has the same structure as S1, with no atom over 0.01 Å from its counterpart. So these values are that one structure's, and can't tell those polymorphs apart.

## Inelastic neutron scattering of polymorph S3

The phonons here are calculated in the learned interatomic potential that was used for the structure search.

A neutron that creates a phonon loses that phonon's energy, so the scattering at each momentum transfer Q maps the spectrum. For one mode of angular frequency ω and eigenvector e, the strength is |Σ b·exp(−Q·U·Q/2)·(Q·e)/√m|²·(n + 1)·ħ/(2ω). Σ runs over the primitive cell's N atoms, b is the natural element's coherent scattering length in pymatgen's table, U the atom's mean square displacement, m its mass and n the mode's occupation. The dynamical matrix is taken at Q with the atoms' positions in its phases, so e already holds the phase factor through which the atoms interfere. S(Q, E) is the sum of the strengths in an energy bin, averaged over the directions of Q, and divided by N and by the bin's width. Modes under 0.1 THz are left out.

### Polymorph S3

The phonons are the learned potential's, from a supercell of 416 atoms. In each of 40 shells of Q, 0.25 1/Å thick, 100 vectors were drawn at random. The table gives S(Q, E) in thousandths of fm² per meV and atom, averaged over ranges of Q in 1/Å. Empty rows are skipped. Below the optical modes the scattering comes from few of the vectors, and is the least sure. Warming fills the low modes, but its thermal factor also weakens every one-phonon line, so the warm spectrum can lie under the cold one at high energies.

| Energy (meV) | 20 K, Q 0 to 2 | 20 K, Q 2 to 4 | 20 K, Q 4 to 6 | 20 K, Q 6 to 8 | 20 K, Q 8 to 10 | 300 K, Q 2 to 10 |
| --- | --- | --- | --- | --- | --- | --- |
| 0.0 to 2.6 | 0.9 | 10.0 | 28.9 | 33.7 | 75.7 | 170.6 |
| 2.6 to 5.2 | 1.2 | 21.6 | 53.4 | 85.8 | 120.0 | 190.8 |
| 5.2 to 7.8 | 2.7 | 41.6 | 102.5 | 160.1 | 217.5 | 209.6 |
| 7.8 to 10.4 | 1.6 | 32.9 | 80.7 | 129.9 | 174.5 | 138.6 |
| 10.4 to 13.0 | 1.8 | 32.7 | 77.1 | 135.1 | 171.1 | 122.3 |
| 13.0 to 15.6 | 1.9 | 28.8 | 69.9 | 118.8 | 160.8 | 102.8 |
| 15.6 to 18.2 | 1.5 | 23.6 | 60.0 | 100.1 | 135.2 | 85.5 |
| 18.2 to 20.8 | 1.9 | 29.1 | 72.0 | 120.8 | 166.5 | 98.2 |
| 20.8 to 23.4 | 1.6 | 23.3 | 57.2 | 98.9 | 143.4 | 76.2 |
| 23.4 to 26.1 | 2.3 | 22.4 | 53.6 | 95.7 | 135.0 | 63.4 |
| 26.1 to 28.7 | 2.2 | 17.1 | 42.9 | 76.1 | 103.0 | 46.8 |
| 28.7 to 31.3 | 2.0 | 14.7 | 34.7 | 61.7 | 88.3 | 39.5 |
| 31.3 to 33.9 | 2.1 | 13.7 | 34.0 | 60.7 | 87.9 | 37.7 |
| 33.9 to 36.5 | 1.8 | 10.4 | 26.4 | 49.1 | 69.0 | 28.9 |
| 36.5 to 39.1 | 2.9 | 13.2 | 34.3 | 62.2 | 88.8 | 31.4 |
| 39.1 to 41.7 | 2.8 | 11.9 | 31.8 | 58.9 | 82.6 | 29.3 |
| 41.7 to 44.3 | 1.6 | 7.3 | 19.1 | 34.5 | 49.4 | 18.6 |
| 44.3 to 46.9 | 1.0 | 5.3 | 13.5 | 24.4 | 35.6 | 13.6 |
| 46.9 to 49.5 | 0.6 | 3.5 | 9.0 | 15.9 | 22.4 | 9.0 |
| 49.5 to 52.1 | 0.5 | 3.2 | 8.1 | 14.0 | 19.9 | 8.1 |
| 52.1 to 54.7 | 0.6 | 3.6 | 9.4 | 16.3 | 24.8 | 9.5 |
| 54.7 to 57.3 | 0.7 | 3.7 | 10.4 | 17.3 | 24.8 | 9.5 |
| 57.3 to 59.9 | 0.4 | 2.2 | 5.7 | 9.6 | 14.7 | 5.5 |
| 59.9 to 62.5 | 1.0 | 5.3 | 13.5 | 23.2 | 34.7 | 12.8 |
| 62.5 to 65.1 | 0.7 | 3.6 | 9.9 | 15.8 | 26.0 | 9.0 |
| 65.1 to 67.7 | 0.2 | 1.1 | 2.2 | 5.0 | 6.9 | 2.5 |
| 67.7 to 70.3 | 0.3 | 1.2 | 3.2 | 5.4 | 8.2 | 2.9 |
| 70.3 to 73.0 | 0.6 | 2.1 | 5.4 | 9.9 | 16.2 | 5.5 |
| 73.0 to 75.6 | 0.4 | 1.3 | 3.4 | 6.2 | 9.2 | 3.3 |
| 75.6 to 78.2 | 0.8 | 2.0 | 5.7 | 10.0 | 16.6 | 5.7 |
| 78.2 to 80.8 | 0.4 | 1.0 | 2.8 | 4.7 | 8.1 | 2.7 |
| 80.8 to 83.4 | 0.2 | 0.5 | 1.0 | 1.9 | 3.1 | 1.1 |
| 83.4 to 86.0 | 0.1 | 0.6 | 1.5 | 2.3 | 3.4 | 0.7 |
| 86.0 to 88.6 | 0.3 | 0.9 | 2.6 | 4.8 | 6.9 | 1.4 |
| 88.6 to 91.2 | 0.2 | 1.4 | 3.2 | 6.0 | 8.1 | 1.9 |
| 91.2 to 93.8 | 0.0 | 0.0 | 0.0 | 0.0 | 0.1 | 0.0 |
| 93.8 to 96.4 | 0.1 | 0.6 | 1.5 | 2.4 | 3.4 | 0.7 |
| 96.4 to 99.0 | 0.3 | 1.7 | 4.1 | 7.3 | 10.2 | 1.9 |
| 99.0 to 101.6 | 0.1 | 0.6 | 1.5 | 2.4 | 3.5 | 0.7 |
| 101.6 to 104.2 | 0.0 | 0.3 | 0.7 | 1.3 | 1.7 | 0.3 |

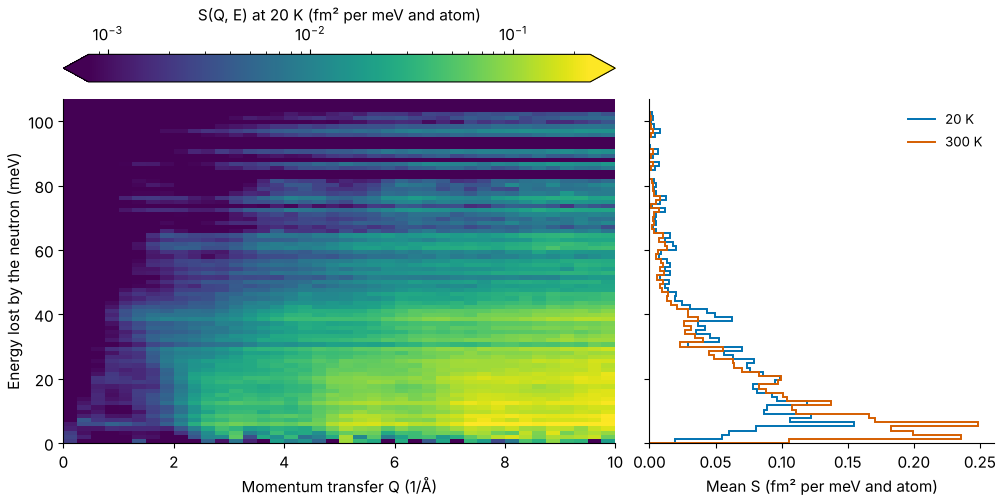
The coherent one-phonon scattering by a powder of S3 at 20 K (left, on a logarithmic scale), and its mean over Q from 2 to 10 1/Å at two temperatures (right). The speckle comes from sampling 100 vectors in each shell of Q.

These are the peaks of the mean spectrum at 20 K. A peak is a bin, 1.30 meV wide, that stands over three combined standard errors above the dip between it and any higher one. The search starts after the first bin that lies wholly above 0.1 THz, and at most the ten highest are listed.

| Energy (meV) | THz | S (fm² per meV and atom) | Standard error of S over ten batches of directions |
| --- | --- | --- | --- |
| 5.9 | 1.42 | 0.1549 | ±0.0030 |
| 8.5 | 2.05 | 0.1225 | ±0.0018 |
| 12.4 | 2.99 | 0.1194 | ±0.0015 |
| 20.2 | 4.88 | 0.0990 | ±0.0016 |
| 25.4 | 6.14 | 0.0793 | ±0.0008 |
| 29.3 | 7.09 | 0.0702 | ±0.0008 |
| 31.9 | 7.72 | 0.0525 | ±0.0004 |
| 35.8 | 8.66 | 0.0423 | ±0.0007 |
| 38.4 | 9.29 | 0.0623 | ±0.0007 |
| 60.6 | 14.65 | 0.0203 | ±0.0003 |

### Limits

As a test, six supercells were drawn from the harmonic phonons' own distribution of displacements, with zero-point motion. This is the rms force that the harmonic constants miss in them, as a share of the whole, at the first of 100, 300 and 600 K where it passes 40%. A large share need not shift an element's mean frequency much.

| T (K) | All atoms of S3 | F | V | Co |
| --- | --- | --- | --- | --- |
| 600 | 45% | 45% | 44% | 46% |

The bars cover the sampling alone. Incoherent scattering, absorption, scattering by several phonons and the modes' widths are left out, as is which Q and E an instrument can reach. For these phonons DFT's structure of S3 was relaxed afresh in the learned potential, which changed it by 0.5% in volume and up to 0.57 Å in an atom's place. The phonons are those of the result, which can differ from the search's structure too. With the force constants interpolated between the supercell's own wave vectors, S3 has imaginary modes down to 0.12i THz, which are left out of any sum that meets them. At q = (0, 0, 1/2) in the conventional cell's reciprocal axes, interpolation gives 0.12i THz, and a supercell that holds that wave vector gives 0.30 THz. So that mode is an artefact of the interpolation. In S3 45% of the rms force at 600 K isn't harmonic, so its values at that temperature and above are rough. No separate long-range electric term is added to the phonons, so the splitting of longitudinal from transverse optical modes is missing at Γ and rough near it. The potential has no spins, and magnetic scattering is left out.

Relaxed in the learned potential, S3 has the same structure as S1, with no atom over 0.01 Å from its counterpart. So these values are that one structure's, and can't tell those polymorphs apart.

## Powder patterns and thermal motion of polymorph S3

DFT here is VASP in r²SCAN+rVV10.

The phonons here are calculated in the learned interatomic potential that was used for the structure search.

A powder pattern is how a laboratory would recognise the phase. The lines' places follow from the cell by Bragg's law, λ = 2d sin θ, and their strengths from the structure factor F = Σ f·exp(−2π² g·U·g)·exp(2πi g·r), summed over the atoms. Here g is the reciprocal vector of length 1/d, r an atom's place, U its tensor of mean square displacements, and f its scattering strength. For X-rays f starts at the atomic number and falls with sin θ/λ, and for neutrons it's a fixed length, which doesn't grow with the atomic number. Both come from standard tables for neutral, natural atoms. The wavelength is set to λ = 1.5406 Å (copper Kα₁) throughout.

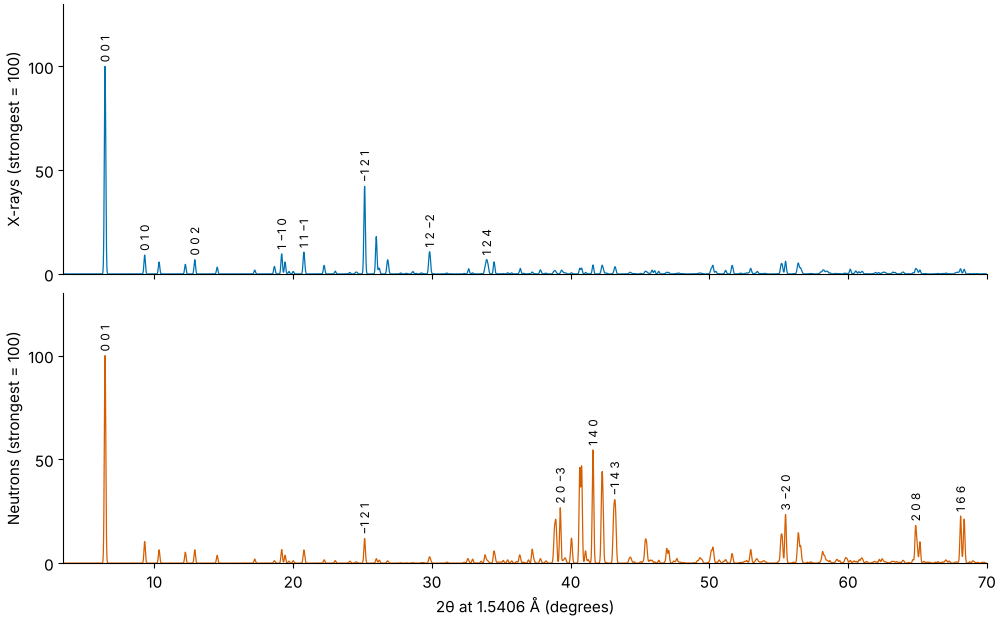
The calculated powder pattern of S3, for X-rays (top) and neutrons (bottom). Lines are given a full width of 0.12°, and some strong peaks are labelled, in the conventional cell of S3, by the reflection that adds the most at their top.

### Polymorph S3

DFT's static cell, in P1, has a = 5.293, b = 9.555 and c = 13.708 Å, with α = 79.6°, β = 89.7° and γ = 90.0°. The thermal strain comes from the learned potential's phonons in twelve strained cells. To first order it is the elastic compliance times Σ E·γ/V, where E is a mode's energy with its zero-point part, γ its Grüneisen tensor and V the volume. At 300 K that gives 0.02%, 1.02% and 1.52% along a, b and c. The cell then has a = 5.296, b = 9.652 and c = 13.921 Å, with α = 79.8°, β = 90.1° and γ = 90.0°, which is 2.7% larger in volume. The fractional coordinates are left as DFT's.

#### Thermal motion

An atom of mass m has U = Σ E·e·e*/(m·ω²), averaged over the mesh's wave vectors and summed over the branches, where E is a mode's energy with its zero-point part and e the atom's part of its eigenvector. These come from the learned potential's harmonic phonons, on a mesh of 12×6×4. A finite mesh misses a little of the longest waves' motion. At 300 K the distinct sites have the following, in Å², with B = 8π²U for the mean.

| Element and Wyckoff letter | x | y | z | Least U | Middle | Greatest | Mean U | B |
| --- | --- | --- | --- | --- | --- | --- | --- | --- |
| F a | 0.1341 | 0.7726 | 0.3988 | 0.0075 | 0.0122 | 0.0165 | 0.0121 | 0.95 |
| F a | 0.0016 | 0.5417 | 0.3168 | 0.0080 | 0.0135 | 0.0191 | 0.0135 | 1.07 |
| F a | 0.7729 | 0.4209 | 0.4828 | 0.0105 | 0.0151 | 0.0202 | 0.0152 | 1.20 |
| F a | 0.0973 | 0.7894 | 0.0534 | 0.0077 | 0.0132 | 0.0194 | 0.0134 | 1.06 |
| F a | 0.2209 | 0.5230 | 0.1308 | 0.0078 | 0.0139 | 0.0190 | 0.0136 | 1.07 |
| F a | 0.9536 | 0.0488 | 0.9589 | 0.0139 | 0.0185 | 0.0270 | 0.0198 | 1.56 |
| F a | 0.0776 | 0.2845 | 0.8647 | 0.0171 | 0.0368 | 0.0452 | 0.0330 | 2.61 |
| F a | 0.5750 | 0.4545 | 0.8681 | 0.0158 | 0.0299 | 0.0494 | 0.0317 | 2.51 |
| F a | 0.8714 | 0.8239 | 0.2246 | 0.0111 | 0.0132 | 0.0147 | 0.0130 | 1.03 |
| F a | 0.9283 | 0.6419 | 0.5691 | 0.0118 | 0.0147 | 0.0205 | 0.0156 | 1.23 |
| F a | 0.6339 | 0.6885 | 0.3987 | 0.0079 | 0.0122 | 0.0172 | 0.0124 | 0.98 |
| F a | 0.5477 | 0.4590 | 0.6596 | 0.0170 | 0.0338 | 0.0405 | 0.0305 | 2.41 |
| F a | 0.5047 | 0.4615 | 0.3115 | 0.0073 | 0.0129 | 0.0180 | 0.0127 | 1.01 |
| F a | 0.7205 | 0.5819 | 0.1342 | 0.0074 | 0.0142 | 0.0177 | 0.0131 | 1.03 |
| F a | 0.5973 | 0.8511 | 0.0533 | 0.0080 | 0.0132 | 0.0193 | 0.0135 | 1.07 |
| F a | 0.4174 | 0.1435 | 0.9625 | 0.0134 | 0.0181 | 0.0262 | 0.0192 | 1.52 |
| F a | 0.3067 | 0.9462 | 0.8763 | 0.0182 | 0.0351 | 0.0443 | 0.0325 | 2.57 |
| F a | 0.9210 | 0.5432 | 0.9644 | 0.0129 | 0.0173 | 0.0266 | 0.0190 | 1.50 |
| F a | 0.3709 | 0.7279 | 0.2248 | 0.0115 | 0.0121 | 0.0148 | 0.0128 | 1.01 |
| F a | 0.4285 | 0.7332 | 0.5678 | 0.0115 | 0.0145 | 0.0216 | 0.0159 | 1.26 |
| F a | 0.1245 | 0.2674 | 0.3993 | 0.0077 | 0.0131 | 0.0202 | 0.0137 | 1.08 |
| F a | 0.0046 | 0.0458 | 0.3108 | 0.0078 | 0.0130 | 0.0179 | 0.0129 | 1.02 |
| F a | 0.8017 | 0.9041 | 0.4770 | 0.0100 | 0.0127 | 0.0168 | 0.0132 | 1.04 |
| F a | 0.0910 | 0.2893 | 0.0614 | 0.0077 | 0.0138 | 0.0218 | 0.0144 | 1.14 |
| F a | 0.2206 | 0.0165 | 0.1332 | 0.0078 | 0.0139 | 0.0182 | 0.0133 | 1.05 |
| F a | 0.8171 | 0.7842 | 0.8774 | 0.0173 | 0.0283 | 0.0390 | 0.0282 | 2.23 |
| F a | 0.4885 | 0.6999 | 0.7681 | 0.0155 | 0.0352 | 0.0434 | 0.0314 | 2.48 |
| F a | 0.4333 | 0.1834 | 0.7715 | 0.0174 | 0.0511 | 0.0589 | 0.0425 | 3.35 |
| F a | 0.8654 | 0.3273 | 0.2308 | 0.0118 | 0.0127 | 0.0153 | 0.0133 | 1.05 |
| F a | 0.2721 | 0.9977 | 0.4822 | 0.0108 | 0.0150 | 0.0194 | 0.0151 | 1.19 |
| F a | 0.6244 | 0.1938 | 0.3994 | 0.0081 | 0.0132 | 0.0197 | 0.0137 | 1.08 |
| F a | 0.3012 | 0.5165 | 0.4775 | 0.0105 | 0.0124 | 0.0160 | 0.0130 | 1.02 |
| F a | 0.5010 | 0.9621 | 0.3167 | 0.0074 | 0.0137 | 0.0198 | 0.0136 | 1.08 |
| F a | 0.7202 | 0.0771 | 0.1301 | 0.0073 | 0.0140 | 0.0211 | 0.0141 | 1.12 |
| F a | 0.5914 | 0.3466 | 0.0619 | 0.0083 | 0.0136 | 0.0207 | 0.0142 | 1.12 |
| F a | 0.9398 | 0.5946 | 0.7753 | 0.0148 | 0.0357 | 0.0609 | 0.0371 | 2.93 |
| F a | 0.4576 | 0.6428 | 0.9595 | 0.0118 | 0.0177 | 0.0253 | 0.0182 | 1.44 |
| F a | 0.9766 | 0.0914 | 0.7674 | 0.0151 | 0.0528 | 0.0684 | 0.0455 | 3.59 |
| F a | 0.3662 | 0.2207 | 0.2299 | 0.0117 | 0.0130 | 0.0152 | 0.0133 | 1.05 |
| F a | 0.0459 | 0.8703 | 0.6596 | 0.0147 | 0.0296 | 0.0428 | 0.0290 | 2.29 |
| V a | 0.1969 | 0.1201 | 0.8514 | 0.0119 | 0.0192 | 0.0281 | 0.0197 | 1.56 |
| V a | 0.7034 | 0.6235 | 0.8535 | 0.0103 | 0.0189 | 0.0221 | 0.0171 | 1.35 |
| Co a | 0.8157 | 0.3654 | 0.3603 | 0.0063 | 0.0070 | 0.0119 | 0.0084 | 0.66 |
| Co a | 0.4126 | 0.6853 | 0.0889 | 0.0069 | 0.0075 | 0.0117 | 0.0087 | 0.69 |
| Co a | 0.6044 | 0.5650 | 0.5465 | 0.0096 | 0.0102 | 0.0167 | 0.0122 | 0.96 |
| Co a | 0.3157 | 0.6143 | 0.3472 | 0.0064 | 0.0072 | 0.0108 | 0.0081 | 0.64 |
| Co a | 0.9123 | 0.9369 | 0.0881 | 0.0068 | 0.0077 | 0.0136 | 0.0093 | 0.74 |
| Co a | 0.8162 | 0.8743 | 0.3467 | 0.0067 | 0.0072 | 0.0114 | 0.0084 | 0.67 |
| Co a | 0.4045 | 0.1828 | 0.0957 | 0.0071 | 0.0074 | 0.0127 | 0.0090 | 0.71 |
| Co a | 0.1044 | 0.8209 | 0.5473 | 0.0100 | 0.0106 | 0.0142 | 0.0116 | 0.92 |
| Co a | 0.3159 | 0.1166 | 0.3595 | 0.0066 | 0.0068 | 0.0120 | 0.0084 | 0.67 |
| Co a | 0.9049 | 0.4346 | 0.0973 | 0.0066 | 0.0078 | 0.0121 | 0.0088 | 0.70 |

| T (K) | Mean U of F | Mean U of V | Mean U of Co |
| --- | --- | --- | --- |
| 0 | 0.0045 | 0.0024 | 0.0017 |
| 100 | 0.0079 | 0.0066 | 0.0036 |
| 200 | 0.0134 | 0.0125 | 0.0064 |
| 300 | 0.0193 | 0.0184 | 0.0093 |
| 400 | 0.0254 | 0.0245 | 0.0123 |
| 600 | 0.0376 | 0.0365 | 0.0183 |
| 900 | 0.0561 | 0.0547 | 0.0273 |

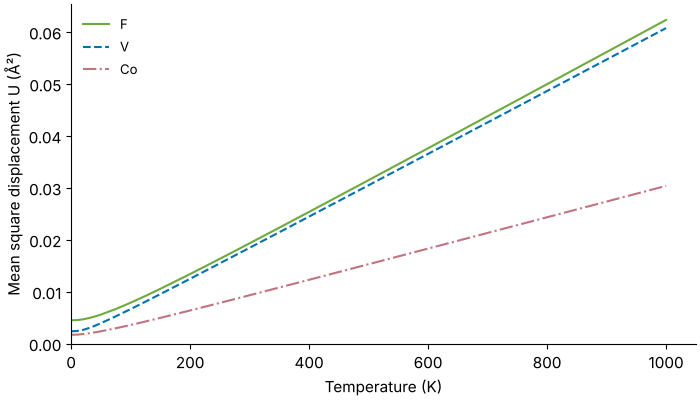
The harmonic mean square displacement along one direction in S3, averaged over directions and over each element's atoms. What remains at 0 K is zero-point motion.

#### The strongest X-ray line, worked through

For 0 0 1, d = 13.7008 Å, so 2θ = 6.45° and sin θ/λ = 0.0365 per Å. Each element's sum is over its atoms in the calculated cell of 52, and holds their phases and thermal factors.

| Element | f (electrons) | Sum, real part | Imaginary part |
| --- | --- | --- | --- |
| F | 8.90 | 2.512 | 4.546 |
| V | 22.56 | 1.199 | −1.598 |
| Co | 26.63 | −0.989 | 4.790 |

Adding f times each sum gives |F| = 134.0 electrons. The line's strength is |F|² times the number of equivalent reflections, 2, times the Lorentz and polarisation factor (1 + cos²2θ)/(sin²θ·cos θ) = 629.7. Neutrons have the same form without the factor 1 + cos²2θ.

#### Lines

From 2θ = 3.1° to 70°, 126 distinct reflections reach 1% of the strongest for X-rays or for neutrons. Reflections that overlap are listed apart.

| h k l | d (Å) | 2θ (°) | Equivalents | X-ray F (electrons) | X-ray strength (strongest = 100) | Neutron F (fm) | Neutron strength (strongest = 100) |
| --- | --- | --- | --- | --- | --- | --- | --- |
| 0 0 1 | 13.7008 | 6.45 | 2 | 134.0 | 100.0 | 39.9 | 100.0 |
| 0 1 0 | 9.4996 | 9.30 | 2 | 58.5 | 9.1 | 18.5 | 10.4 |
| 0 1 1 | 8.5482 | 10.34 | 2 | 51.7 | 5.8 | 16.2 | 6.4 |
| 0 1 −1 | 7.2297 | 12.23 | 2 | 54.9 | 4.6 | 17.3 | 5.3 |
| 0 0 2 | 6.8504 | 12.91 | 2 | 70.7 | 6.9 | 20.2 | 6.4 |
| 0 1 2 | 6.0922 | 14.53 | 2 | 55.1 | 3.3 | 17.3 | 3.7 |
| 0 1 −2 | 5.1409 | 17.23 | 2 | 49.1 | 1.8 | 14.8 | 2.0 |
| 0 2 1 | 4.7562 | 18.64 | 2 | 54.6 | 1.9 | 9.5 | 0.7 |
| 0 2 0 | 4.7498 | 18.67 | 2 | 52.6 | 1.8 | 8.3 | 0.5 |
| 1 1 0 | 4.6274 | 19.16 | 2 | 70.4 | 3.0 | 16.1 | 1.9 |
| 1 −1 0 | 4.6237 | 19.18 | 2 | 105.0 | 6.7 | 25.6 | 4.7 |
| 0 0 3 | 4.5669 | 19.42 | 2 | 98.2 | 5.7 | 23.2 | 3.8 |
| 0 1 3 | 4.4343 | 20.01 | 2 | 46.4 | 1.2 | 13.2 | 1.2 |
| 1 1 −1 | 4.2765 | 20.75 | 2 | 95.0 | 4.7 | 19.6 | 2.4 |
| 0 2 2 | 4.2741 | 20.77 | 2 | 58.8 | 1.8 | 13.0 | 1.0 |
| 1 −1 1 | 4.2679 | 20.80 | 2 | 86.4 | 3.9 | 21.5 | 2.9 |
| 0 2 −1 | 4.2602 | 20.83 | 2 | 57.4 | 1.7 | 11.9 | 0.9 |
| 1 1 2 | 3.9933 | 22.24 | 2 | 85.8 | 3.3 | 16.9 | 1.6 |
| 0 1 −3 | 3.8577 | 23.04 | 2 | 56.5 | 1.3 | 15.5 | 1.2 |
| 1 2 1 | 3.5386 | 25.15 | 2 | 162.2 | 9.2 | 26.0 | 2.9 |
| −1 2 1 | 3.5385 | 25.15 | 2 | 193.8 | 13.1 | 28.1 | 3.4 |
| 1 2 0 | 3.5376 | 25.15 | 2 | 189.5 | 12.5 | 27.3 | 3.2 |
| 1 −2 0 | 3.5343 | 25.18 | 2 | 157.5 | 8.6 | 24.9 | 2.6 |
| 0 0 4 | 3.4252 | 25.99 | 2 | 230.2 | 17.2 | 20.7 | 1.7 |
| −1 1 3 | 3.4034 | 26.16 | 2 | 63.5 | 1.3 | 7.3 | 0.2 |
| 1 1 3 | 3.3963 | 26.22 | 2 | 79.1 | 2.0 | 18.2 | 1.3 |
| 1 2 2 | 3.3247 | 26.79 | 2 | 105.9 | 3.4 | 8.9 | 0.3 |
| 1 −2 1 | 3.3167 | 26.86 | 2 | 104.2 | 3.3 | 9.2 | 0.3 |
| 1 −1 3 | 3.1142 | 28.64 | 2 | 62.9 | 1.0 | 7.6 | 0.2 |
| −1 2 3 | 2.9955 | 29.80 | 2 | 167.3 | 6.8 | 24.4 | 1.9 |
| 1 2 −2 | 2.9885 | 29.87 | 2 | 168.4 | 6.8 | 23.9 | 1.8 |
| −1 3 1 | 2.7463 | 32.58 | 2 | 18.2 | 0.1 | 25.9 | 1.8 |
| 0 0 5 | 2.7402 | 32.65 | 2 | 111.2 | 2.5 | 19.4 | 1.0 |
| 1 −3 0 | 2.7166 | 32.94 | 2 | 34.3 | 0.2 | 21.2 | 1.2 |
| 2 0 0 | 2.6479 | 33.83 | 2 | 87.3 | 1.4 | 36.9 | 3.3 |
| −1 2 4 | 2.6424 | 33.90 | 2 | 119.9 | 2.6 | 15.7 | 0.6 |
| 1 2 4 | 2.6385 | 33.95 | 2 | 128.0 | 3.0 | 14.0 | 0.5 |
| 1 2 −3 | 2.6355 | 33.99 | 2 | 117.5 | 2.5 | 15.1 | 0.6 |
| 1 −2 3 | 2.6301 | 34.06 | 2 | 130.2 | 3.1 | 17.4 | 0.7 |
| 2 0 −1 | 2.6010 | 34.45 | 2 | 52.6 | 0.5 | 30.8 | 2.2 |
| 2 0 1 | 2.5985 | 34.49 | 2 | 174.1 | 5.4 | 37.7 | 3.4 |
| 1 3 −1 | 2.5932 | 34.56 | 2 | 33.8 | 0.2 | 28.9 | 2.0 |
| 2 1 0 | 2.5513 | 35.15 | 2 | 24.6 | 0.1 | 23.4 | 1.3 |
| 2 0 −2 | 2.4720 | 36.31 | 2 | 53.3 | 0.4 | 37.3 | 3.0 |
| 2 0 2 | 2.4676 | 36.38 | 2 | 124.8 | 2.5 | 29.3 | 1.8 |
| −2 1 2 | 2.4299 | 36.96 | 2 | 24.0 | 0.1 | 26.1 | 1.4 |
| 0 4 1 | 2.4131 | 37.23 | 2 | 76.7 | 0.9 | 56.0 | 6.5 |
| 1 3 −2 | 2.4058 | 37.35 | 2 | 15.5 | 0.0 | 27.7 | 1.6 |
| 0 4 2 | 2.3781 | 37.80 | 2 | 90.2 | 1.2 | 26.3 | 1.4 |
| 0 4 0 | 2.3749 | 37.85 | 2 | 86.0 | 1.1 | 23.6 | 1.1 |
| 1 2 5 | 2.3173 | 38.83 | 2 | 56.8 | 0.4 | 80.2 | 12.3 |
| 1 2 −4 | 2.3147 | 38.88 | 2 | 75.5 | 0.8 | 23.7 | 1.1 |
| 2 2 1 | 2.3135 | 38.90 | 2 | 26.4 | 0.1 | 43.7 | 3.6 |
| 2 −2 0 | 2.3118 | 38.93 | 2 | 26.6 | 0.1 | 44.4 | 3.7 |
| 1 −2 4 | 2.3102 | 38.95 | 2 | 52.7 | 0.4 | 79.9 | 12.1 |
| −1 3 4 | 2.3078 | 39.00 | 2 | 33.1 | 0.1 | 28.7 | 1.6 |
| 2 0 −3 | 2.2933 | 39.25 | 2 | 44.3 | 0.3 | 119.4 | 26.7 |
| 2 0 3 | 2.2881 | 39.35 | 2 | 109.6 | 1.6 | 8.1 | 0.1 |
| 2 2 2 | 2.2501 | 40.04 | 2 | 44.7 | 0.3 | 56.9 | 5.8 |
| 2 −2 1 | 2.2472 | 40.09 | 2 | 50.6 | 0.3 | 63.1 | 7.2 |
| 0 2 6 | 2.2172 | 40.66 | 2 | 147.4 | 2.7 | 159.7 | 44.8 |
| 0 2 −5 | 2.2100 | 40.80 | 2 | 149.4 | 2.7 | 161.7 | 45.6 |
| 1 4 1 | 2.1963 | 41.06 | 2 | 46.8 | 0.3 | 37.5 | 2.4 |
| −1 4 1 | 2.1954 | 41.08 | 2 | 51.3 | 0.3 | 41.9 | 3.0 |
| 2 1 −3 | 2.1857 | 41.27 | 2 | 15.7 | 0.0 | 30.7 | 1.6 |
| 1 4 2 | 2.1694 | 41.60 | 2 | 35.4 | 0.1 | 32.2 | 1.7 |
| −1 4 2 | 2.1694 | 41.60 | 2 | 130.5 | 2.0 | 123.0 | 25.5 |
| 1 4 0 | 2.1677 | 41.63 | 2 | 140.6 | 2.3 | 131.2 | 29.0 |
| 1 −4 0 | 2.1662 | 41.66 | 2 | 35.9 | 0.2 | 33.4 | 1.9 |
| 2 2 3 | 2.1376 | 42.24 | 2 | 143.4 | 2.3 | 132.3 | 28.7 |
| 2 −2 2 | 2.1340 | 42.32 | 2 | 143.5 | 2.3 | 130.1 | 27.7 |
| 2 0 −4 | 2.0976 | 43.09 | 2 | 53.9 | 0.3 | 101.4 | 16.3 |
| −1 3 5 | 2.0967 | 43.11 | 2 | 41.4 | 0.2 | 33.5 | 1.8 |
| −1 4 3 | 2.0936 | 43.18 | 2 | 118.7 | 1.5 | 108.8 | 18.7 |
| 2 0 4 | 2.0922 | 43.21 | 2 | 101.6 | 1.1 | 14.4 | 0.3 |
| 2 1 4 | 2.0917 | 43.22 | 2 | 39.0 | 0.2 | 26.6 | 1.1 |
| 1 4 −1 | 2.0899 | 43.26 | 2 | 110.1 | 1.3 | 101.3 | 16.1 |
| −1 2 6 | 2.0467 | 44.22 | 2 | 54.9 | 0.3 | 33.1 | 1.7 |
| 1 2 −5 | 2.0414 | 44.34 | 2 | 50.1 | 0.3 | 33.4 | 1.7 |
| 2 2 4 | 1.9967 | 45.39 | 2 | 100.2 | 1.0 | 77.8 | 8.7 |
| 2 −2 3 | 1.9927 | 45.48 | 2 | 95.0 | 0.9 | 75.9 | 8.3 |
| 0 4 5 | 1.9764 | 45.88 | 2 | 127.6 | 1.5 | 19.4 | 0.5 |
| 0 4 −3 | 1.9690 | 46.06 | 2 | 130.9 | 1.6 | 21.3 | 0.6 |
| 0 0 7 | 1.9573 | 46.35 | 2 | 116.9 | 1.3 | 31.5 | 1.4 |
| 0 2 7 | 1.9344 | 46.93 | 2 | 95.9 | 0.8 | 71.2 | 6.9 |
| 0 2 −6 | 1.9288 | 47.08 | 2 | 93.3 | 0.8 | 66.0 | 5.9 |
| 2 0 −5 | 1.9066 | 47.66 | 2 | 49.4 | 0.2 | 40.5 | 2.2 |
| 2 2 5 | 1.8459 | 49.33 | 2 | 53.6 | 0.2 | 32.7 | 1.3 |
| 2 −2 4 | 1.8421 | 49.44 | 2 | 55.1 | 0.2 | 34.8 | 1.5 |
| −1 2 7 | 1.8183 | 50.13 | 2 | 176.8 | 2.4 | 66.2 | 5.4 |
| 0 4 6 | 1.8145 | 50.24 | 2 | 122.2 | 1.1 | 12.4 | 0.2 |
| 1 2 −6 | 1.8139 | 50.26 | 2 | 182.3 | 2.5 | 69.9 | 5.9 |
| 0 4 −4 | 1.8074 | 50.45 | 2 | 115.2 | 1.0 | 7.3 | 0.1 |
| 1 3 −5 | 1.7991 | 50.70 | 2 | 39.6 | 0.1 | 34.4 | 1.4 |
| 2 4 2 | 1.7693 | 51.62 | 2 | 177.6 | 2.3 | 34.6 | 1.4 |
| 2 −4 0 | 1.7671 | 51.69 | 2 | 175.2 | 2.2 | 34.1 | 1.4 |
| −2 4 3 | 1.7276 | 52.96 | 2 | 74.9 | 0.4 | 34.2 | 1.3 |
| 2 0 6 | 1.7270 | 52.98 | 2 | 141.2 | 1.4 | 48.6 | 2.6 |
| 2 4 −1 | 1.7259 | 53.01 | 2 | 82.4 | 0.5 | 38.2 | 1.6 |
| 3 −1 1 | 1.7140 | 53.41 | 2 | 29.4 | 0.1 | 31.2 | 1.1 |
| 0 0 8 | 1.7126 | 53.46 | 2 | 128.9 | 1.1 | 23.7 | 0.6 |
| −2 4 4 | 1.6636 | 55.16 | 2 | 232.5 | 3.3 | 94.5 | 9.3 |
| 0 4 7 | 1.6619 | 55.23 | 2 | 61.1 | 0.2 | 31.2 | 1.0 |
| 2 4 −2 | 1.6611 | 55.26 | 2 | 238.3 | 3.5 | 96.9 | 9.8 |
| 3 2 1 | 1.6550 | 55.48 | 2 | 218.6 | 2.9 | 102.6 | 10.9 |
| 3 −2 0 | 1.6542 | 55.51 | 2 | 223.1 | 3.0 | 105.9 | 11.6 |
| 3 2 2 | 1.6311 | 56.36 | 2 | 178.8 | 1.9 | 70.5 | 5.0 |
| 3 −2 1 | 1.6298 | 56.41 | 2 | 175.8 | 1.8 | 66.4 | 4.4 |
| −1 2 8 | 1.6290 | 56.44 | 2 | 198.1 | 2.3 | 87.0 | 7.6 |
| 1 2 −7 | 1.6253 | 56.58 | 2 | 193.4 | 2.2 | 85.1 | 7.3 |
| −2 4 5 | 1.5847 | 58.17 | 2 | 147.6 | 1.2 | 65.5 | 4.1 |
| 2 4 −3 | 1.5815 | 58.30 | 2 | 130.7 | 0.9 | 57.9 | 3.2 |
| 2 0 −7 | 1.5759 | 58.52 | 2 | 146.4 | 1.2 | 33.7 | 1.1 |
| 2 0 7 | 1.5720 | 58.68 | 2 | 99.0 | 0.5 | 36.0 | 1.2 |
| 0 6 4 | 1.5452 | 59.80 | 2 | 51.8 | 0.1 | 33.1 | 1.0 |
| 2 5 0 | 1.5444 | 59.84 | 2 | 36.9 | 0.1 | 38.5 | 1.4 |
| 0 6 −1 | 1.5419 | 59.94 | 2 | 52.9 | 0.1 | 34.7 | 1.1 |
| 0 0 9 | 1.5223 | 60.80 | 2 | 101.8 | 0.5 | 41.9 | 1.6 |
| 1 6 3 | 1.5188 | 60.95 | 2 | 93.8 | 0.4 | 34.6 | 1.1 |
| 1 −6 0 | 1.5165 | 61.05 | 2 | 96.2 | 0.5 | 38.2 | 1.3 |
| 2 0 8 | 1.4363 | 64.87 | 2 | 222.4 | 2.1 | 140.8 | 16.2 |
| 1 6 5 | 1.4341 | 64.97 | 2 | 183.7 | 1.4 | 99.6 | 8.1 |
| 1 −6 2 | 1.4301 | 65.18 | 2 | 197.3 | 1.7 | 111.3 | 10.1 |
| 1 6 6 | 1.3755 | 68.11 | 2 | 233.8 | 2.1 | 168.8 | 21.8 |
| 1 −6 3 | 1.3710 | 68.37 | 2 | 222.7 | 1.9 | 161.2 | 19.8 |
| 0 0 10 | 1.3701 | 68.42 | 2 | 90.9 | 0.3 | 49.0 | 1.8 |

### Limits

As a test, six supercells were drawn from the harmonic phonons' own distribution of displacements, with zero-point motion. This is the rms force that the harmonic constants miss in them, as a share of the whole, at the first of 100, 300 and 600 K where it passes 40%. A large share need not shift an element's mean frequency much.

| T (K) | All atoms of S3 | F | V | Co |
| --- | --- | --- | --- | --- |
| 600 | 45% | 45% | 44% | 46% |

Texture, absorption, anomalous scattering and diffuse scattering are left out. The peaks' angles have no error bar, since the learned potential's relaxed structure is too far from DFT's for their lines to be compared. The neutron pattern is the nuclei's alone, with no magnetic lines. For these phonons DFT's structure of S3 was relaxed afresh in the learned potential, which changed it by 0.5% in volume and up to 0.57 Å in an atom's place. Only the thermal motion and expansion come from the result, which can differ from the search's structure too. With the force constants interpolated between the supercell's own wave vectors, S3 has imaginary modes down to 0.12i THz, which are left out of any sum that meets them. At q = (0, 0, 1/2) in the conventional cell's reciprocal axes, interpolation gives 0.12i THz, and a supercell that holds that wave vector gives 0.30 THz. So that mode is an artefact of the interpolation. In S3 45% of the rms force at 600 K isn't harmonic, so its values at that temperature and above are rough. No separate long-range electric term is added to the phonons, so the splitting of longitudinal from transverse optical modes is missing at Γ and rough near it. Fluorescence from Co would raise the background at this wavelength (copper Kα₁).

Relaxed in the learned potential, S3 has the same structure as S1, with no atom over 0.01 Å from its counterpart. So the thermal motion and expansion here are that one structure's, and can't tell those polymorphs apart.

## Local structure and the atoms' vibrations of polymorph S3

The phonons here are calculated in the learned interatomic potential that was used for the structure search.

Total scattering and X-ray absorption fine structure see distances between atoms, blurred by vibration. Neighbours tend to move together, so the blur is less than their separate motions would give. For two atoms joined by the unit vector d, the mean square relative displacement is σ² = d·U₁·d + d·U₂·d − 2⟨(d·u₁)(d·u₂)⟩, where U is an atom's own mean square displacement and the last term is summed over all the phonons with their phases.

### Polymorph S3

The phonons are the learned potential's, from a supercell of 416 atoms and a mesh of 12×6×4 wave vectors. Distances are those of its static structure, with no thermal expansion.

#### Near contacts

Each row is a set of contacts that symmetry makes equal, in the first shell of its two elements. Two elements are listed if their shortest distance is within 1.25 times the larger of their nearest-neighbour distances. A shell ends at the widest gap in their distances that begins within 1.35 times the shortest. σ² is in Å². The last column is the share of the two atoms' separate motion at 300 K that their moving together removes.

| Pair | Length (Å) | In the primitive cell | σ² at 20 K | σ² at 100 K | σ² at 200 K | σ² at 300 K | σ² at 450 K | σ² at 600 K | Correlation |
| --- | --- | --- | --- | --- | --- | --- | --- | --- | --- |
| V–F | 1.691 | 1 | 0.0016 | 0.0016 | 0.0016 | 0.0016 | 0.0018 | 0.0021 | 96% |
| V–F | 1.693 | 1 | 0.0016 | 0.0016 | 0.0016 | 0.0016 | 0.0019 | 0.0021 | 95% |
| V–F | 1.694 | 1 | 0.0016 | 0.0016 | 0.0016 | 0.0017 | 0.0019 | 0.0022 | 95% |
| V–F | 1.695 | 1 | 0.0016 | 0.0016 | 0.0016 | 0.0017 | 0.0019 | 0.0022 | 95% |
| V–F | 1.721 | 1 | 0.0016 | 0.0016 | 0.0017 | 0.0018 | 0.0020 | 0.0024 | 96% |
| V–F | 1.722 | 1 | 0.0016 | 0.0016 | 0.0017 | 0.0018 | 0.0020 | 0.0024 | 96% |
| V–F | 1.723 | 1 | 0.0016 | 0.0016 | 0.0017 | 0.0018 | 0.0020 | 0.0024 | 96% |
| V–F | 1.727 | 1 | 0.0017 | 0.0017 | 0.0017 | 0.0018 | 0.0020 | 0.0024 | 96% |
| V–F | 1.961 | 1 | 0.0031 | 0.0033 | 0.0040 | 0.0050 | 0.0067 | 0.0086 | 84% |
| V–F | 1.967 | 1 | 0.0032 | 0.0034 | 0.0042 | 0.0053 | 0.0072 | 0.0093 | 83% |
| V–F | 1.975 | 1 | 0.0032 | 0.0034 | 0.0042 | 0.0054 | 0.0073 | 0.0094 | 81% |
| V–F | 1.984 | 1 | 0.0033 | 0.0035 | 0.0044 | 0.0056 | 0.0076 | 0.0098 | 85% |
| Co–F | 1.709 | 1 | 0.0016 | 0.0016 | 0.0016 | 0.0017 | 0.0020 | 0.0023 | 95% |
| Co–F | 1.709 | 1 | 0.0016 | 0.0016 | 0.0016 | 0.0017 | 0.0020 | 0.0023 | 94% |
| Co–F | 1.838 | 1 | 0.0026 | 0.0026 | 0.0030 | 0.0036 | 0.0047 | 0.0059 | 84% |
| Co–F | 1.842 | 1 | 0.0025 | 0.0026 | 0.0029 | 0.0035 | 0.0046 | 0.0057 | 79% |
| Co–F | 1.843 | 1 | 0.0026 | 0.0027 | 0.0032 | 0.0039 | 0.0051 | 0.0064 | 83% |
| Co–F | 1.846 | 1 | 0.0025 | 0.0026 | 0.0029 | 0.0035 | 0.0046 | 0.0058 | 78% |
| Co–F | 1.846 | 1 | 0.0026 | 0.0027 | 0.0031 | 0.0037 | 0.0049 | 0.0062 | 76% |
| Co–F | 1.849 | 1 | 0.0026 | 0.0027 | 0.0030 | 0.0036 | 0.0048 | 0.0060 | 79% |
| Co–F | 1.852 | 1 | 0.0026 | 0.0026 | 0.0030 | 0.0036 | 0.0047 | 0.0059 | 77% |
| Co–F | 1.856 | 1 | 0.0026 | 0.0027 | 0.0031 | 0.0037 | 0.0049 | 0.0062 | 78% |
| Co–F | 1.856 | 1 | 0.0025 | 0.0026 | 0.0030 | 0.0036 | 0.0047 | 0.0059 | 85% |
| Co–F | 1.857 | 1 | 0.0026 | 0.0027 | 0.0031 | 0.0037 | 0.0048 | 0.0061 | 78% |
| Co–F | 1.859 | 1 | 0.0026 | 0.0027 | 0.0031 | 0.0037 | 0.0049 | 0.0062 | 84% |
| Co–F | 1.861 | 1 | 0.0027 | 0.0028 | 0.0032 | 0.0039 | 0.0052 | 0.0066 | 75% |
| Co–F | 1.869 | 1 | 0.0029 | 0.0031 | 0.0038 | 0.0047 | 0.0064 | 0.0081 | 80% |
| Co–F | 1.871 | 1 | 0.0026 | 0.0026 | 0.0029 | 0.0035 | 0.0046 | 0.0057 | 77% |
| Co–F | 1.871 | 1 | 0.0025 | 0.0026 | 0.0028 | 0.0034 | 0.0044 | 0.0055 | 77% |
| Co–F | 1.875 | 1 | 0.0030 | 0.0032 | 0.0039 | 0.0050 | 0.0067 | 0.0086 | 78% |
| Co–F | 1.886 | 1 | 0.0030 | 0.0032 | 0.0040 | 0.0051 | 0.0069 | 0.0088 | 79% |
| Co–F | 1.890 | 1 | 0.0027 | 0.0027 | 0.0031 | 0.0038 | 0.0050 | 0.0063 | 74% |
| Co–F | 1.891 | 1 | 0.0031 | 0.0034 | 0.0043 | 0.0055 | 0.0075 | 0.0096 | 77% |
| Co–F | 1.892 | 1 | 0.0027 | 0.0027 | 0.0031 | 0.0037 | 0.0049 | 0.0062 | 77% |
| Co–F | 1.896 | 1 | 0.0027 | 0.0028 | 0.0033 | 0.0040 | 0.0053 | 0.0068 | 82% |
| Co–F | 1.899 | 1 | 0.0027 | 0.0029 | 0.0033 | 0.0041 | 0.0054 | 0.0069 | 85% |
| Co–F | 1.899 | 1 | 0.0025 | 0.0026 | 0.0028 | 0.0034 | 0.0044 | 0.0055 | 85% |
| Co–F | 1.899 | 1 | 0.0029 | 0.0030 | 0.0035 | 0.0043 | 0.0058 | 0.0073 | 74% |
| Co–F | 1.901 | 1 | 0.0025 | 0.0026 | 0.0029 | 0.0034 | 0.0044 | 0.0055 | 85% |
| Co–F | 1.903 | 1 | 0.0029 | 0.0030 | 0.0035 | 0.0043 | 0.0057 | 0.0072 | 73% |
| Co–F | 1.909 | 1 | 0.0029 | 0.0030 | 0.0035 | 0.0044 | 0.0058 | 0.0074 | 72% |
| Co–F | 1.910 | 1 | 0.0028 | 0.0030 | 0.0035 | 0.0044 | 0.0058 | 0.0074 | 82% |
| Co–F | 1.911 | 1 | 0.0028 | 0.0029 | 0.0035 | 0.0043 | 0.0057 | 0.0072 | 83% |
| Co–F | 1.913 | 1 | 0.0029 | 0.0031 | 0.0036 | 0.0045 | 0.0060 | 0.0077 | 72% |
| Co–F | 1.918 | 1 | 0.0029 | 0.0030 | 0.0036 | 0.0045 | 0.0060 | 0.0076 | 71% |
| Co–F | 1.918 | 1 | 0.0029 | 0.0030 | 0.0035 | 0.0044 | 0.0059 | 0.0075 | 73% |
| Co–F | 1.921 | 1 | 0.0026 | 0.0027 | 0.0031 | 0.0037 | 0.0049 | 0.0061 | 84% |
| Co–F | 1.924 | 1 | 0.0029 | 0.0030 | 0.0035 | 0.0043 | 0.0058 | 0.0074 | 73% |
| Co–F | 1.924 | 1 | 0.0033 | 0.0035 | 0.0044 | 0.0057 | 0.0078 | 0.0100 | 76% |
| Co–F | 1.926 | 1 | 0.0029 | 0.0030 | 0.0035 | 0.0043 | 0.0057 | 0.0073 | 74% |
| Co–F | 1.927 | 1 | 0.0027 | 0.0028 | 0.0032 | 0.0038 | 0.0050 | 0.0064 | 84% |
| Co–F | 1.927 | 1 | 0.0032 | 0.0034 | 0.0043 | 0.0054 | 0.0074 | 0.0096 | 77% |
| Co–F | 1.929 | 1 | 0.0030 | 0.0031 | 0.0037 | 0.0046 | 0.0061 | 0.0078 | 71% |
| Co–F | 1.929 | 1 | 0.0029 | 0.0030 | 0.0036 | 0.0044 | 0.0060 | 0.0076 | 73% |
| Co–F | 1.930 | 1 | 0.0030 | 0.0032 | 0.0039 | 0.0049 | 0.0066 | 0.0085 | 71% |
| Co–F | 1.932 | 1 | 0.0030 | 0.0031 | 0.0038 | 0.0047 | 0.0064 | 0.0082 | 70% |
| Co–F | 1.934 | 1 | 0.0030 | 0.0031 | 0.0037 | 0.0046 | 0.0061 | 0.0079 | 71% |
| Co–F | 1.935 | 1 | 0.0030 | 0.0031 | 0.0037 | 0.0046 | 0.0061 | 0.0078 | 71% |
| Co–F | 1.937 | 1 | 0.0030 | 0.0031 | 0.0037 | 0.0047 | 0.0063 | 0.0081 | 71% |
| Co–F | 1.939 | 1 | 0.0029 | 0.0030 | 0.0035 | 0.0043 | 0.0057 | 0.0073 | 80% |
| Co–F | 1.942 | 1 | 0.0029 | 0.0030 | 0.0035 | 0.0043 | 0.0057 | 0.0073 | 80% |
| Co–F | 1.942 | 1 | 0.0030 | 0.0031 | 0.0037 | 0.0046 | 0.0062 | 0.0080 | 70% |
| Co–F | 1.957 | 1 | 0.0032 | 0.0034 | 0.0042 | 0.0054 | 0.0074 | 0.0095 | 74% |
| Co–F | 1.959 | 1 | 0.0032 | 0.0034 | 0.0043 | 0.0054 | 0.0074 | 0.0095 | 75% |
| Co–F | 1.970 | 1 | 0.0034 | 0.0037 | 0.0046 | 0.0060 | 0.0082 | 0.0106 | 74% |
| Co–F | 1.979 | 1 | 0.0033 | 0.0035 | 0.0044 | 0.0056 | 0.0078 | 0.0100 | 67% |
| Co–F | 1.981 | 1 | 0.0033 | 0.0035 | 0.0044 | 0.0056 | 0.0077 | 0.0100 | 64% |
| Co–F | 1.981 | 1 | 0.0034 | 0.0037 | 0.0047 | 0.0060 | 0.0083 | 0.0107 | 77% |
| Co–F | 1.984 | 1 | 0.0033 | 0.0036 | 0.0046 | 0.0060 | 0.0082 | 0.0106 | 62% |
| Co–F | 1.997 | 1 | 0.0033 | 0.0037 | 0.0046 | 0.0060 | 0.0083 | 0.0107 | 61% |
| Co–F | 2.248 | 1 | 0.0065 | 0.0097 | 0.0161 | 0.0231 | 0.0339 | 0.0448 | 19% |
| Co–F | 2.291 | 1 | 0.0072 | 0.0114 | 0.0194 | 0.0280 | 0.0412 | 0.0546 | 13% |

Where a shell is narrow, a measurement sees its thermal σ² and the static variance of its lengths added together. By kind, and split at any gap of over 0.2 Å, these are:

| Pair | Contacts in the primitive cell | Mean length (Å) | Static variance (Å²) | Thermal σ² at 20 K (Å²) | At 300 K | Range of lengths (Å) | Range of σ² at 300 K |
| --- | --- | --- | --- | --- | --- | --- | --- |
| V–F from 1.69 Å | 8 | 1.708 | 0.0002 | 0.0016 | 0.0017 | 1.691 to 1.727 | 0.0016 to 0.0018 |
| V–F from 1.96 Å | 4 | 1.972 | 0.0001 | 0.0032 | 0.0053 | 1.961 to 1.984 | 0.0050 to 0.0056 |
| Co–F from 1.71 Å | 58 | 1.901 | 0.0030 | 0.0028 | 0.0043 | 1.709 to 1.997 | 0.0017 to 0.0060 |
| Co–F from 2.25 Å | 2 | 2.269 | 0.0005 | 0.0069 | 0.0255 | 2.248 to 2.291 | 0.0231 to 0.0280 |

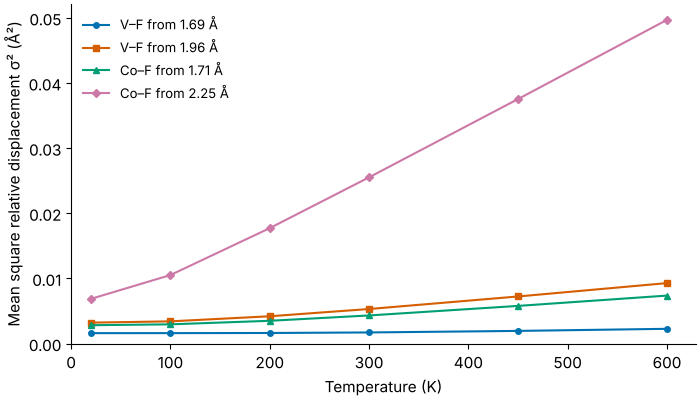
The mean σ² of each kind of near contact in S3. A stiff bond has a small value that rises slowly.

#### Pair distribution

Every pair within 13.5 Å adds a Gaussian of variance σ² at its distance. With ρᵢⱼ(r) the pairs of two elements per Å and per atom, each counted from both of its atoms, ρ the atoms per Å³ and w an element's weight, G(r) = Σ wᵢ·wⱼ·ρᵢⱼ(r)/(⟨w⟩²·r) − 4πr·ρ. Here ρ = 1/13.176. For X-rays w is taken as the atomic number, and for neutrons it is the natural element's scattering length in pymatgen's table. That length is negative for V, whose pairs with the other elements give negative peaks. At 300 K, in 1/Å²:

| r (Å) | X-rays | neutrons |
| --- | --- | --- |
| 1.20 | −1.14 | −1.14 |
| 1.30 | −1.24 | −1.24 |
| 1.40 | −1.34 | −1.34 |
| 1.50 | −1.43 | −1.43 |
| 1.60 | −1.41 | −1.52 |
| 1.70 | 1.15 | −1.43 |
| 1.80 | 2.14 | −0.22 |
| 1.90 | 6.89 | 1.70 |
| 2.00 | 2.32 | −0.36 |
| 2.10 | −1.38 | −1.79 |
| 2.20 | −1.95 | −2.01 |
| 2.30 | −1.97 | −1.85 |
| 2.40 | −1.68 | −0.73 |
| 2.50 | −0.87 | 1.88 |
| 2.60 | 0.16 | 5.09 |
| 2.70 | 0.58 | 6.50 |
| 2.80 | −0.20 | 4.43 |
| 2.90 | −1.27 | 1.53 |
| 3.00 | −1.80 | −0.09 |
| 3.10 | −1.77 | −0.97 |
| 3.20 | −1.84 | −1.64 |
| 3.30 | −1.66 | −1.90 |
| 3.40 | −0.29 | −1.60 |
| 3.50 | 3.40 | −1.30 |
| 3.60 | 5.81 | −0.72 |
| 3.70 | 2.99 | −0.19 |
| 3.80 | 0.78 | 0.14 |
| 3.90 | −0.51 | −0.29 |
| 4.00 | −1.69 | −1.27 |
| 4.10 | −1.93 | −1.70 |
| 4.20 | −1.29 | −1.65 |
| 4.30 | −0.21 | −1.22 |
| 4.40 | 0.95 | −0.45 |
| 4.50 | 1.70 | 0.44 |
| 4.60 | 1.63 | 1.19 |
| 4.70 | 1.24 | 1.82 |
| 4.80 | 0.93 | 2.25 |
| 4.90 | −0.02 | 2.15 |
| 5.00 | −1.00 | 1.67 |
| 5.10 | −0.98 | 1.44 |
| 5.20 | 0.40 | 1.79 |
| 5.30 | 2.05 | 2.09 |
| 5.40 | 1.79 | 1.22 |
| 5.50 | 0.20 | −0.47 |
| 5.60 | −0.60 | −1.54 |
| 5.70 | −0.51 | −1.83 |
| 5.80 | −0.19 | −1.86 |
| 5.90 | −0.08 | −1.79 |
| 6.00 | −0.50 | −1.61 |
| 6.10 | −1.25 | −1.37 |
| 6.20 | −1.74 | −1.10 |
| 6.30 | −1.58 | −0.80 |
| 6.40 | −1.04 | −0.47 |
| 6.50 | −0.64 | −0.29 |
| 6.60 | −0.40 | −0.20 |
| 6.70 | −0.03 | 0.12 |
| 6.80 | 0.25 | 0.53 |
| 6.90 | 0.58 | 0.91 |
| 7.00 | 1.38 | 1.52 |
| 7.10 | 2.23 | 2.32 |
| 7.20 | 1.58 | 2.67 |
| 7.30 | 0.01 | 2.38 |
| 7.40 | −0.91 | 1.58 |
| 7.50 | −0.94 | 0.36 |
| 7.60 | 0.00 | −0.76 |
| 7.70 | 0.54 | −1.48 |
| 7.80 | −0.15 | −1.78 |
| 7.90 | −0.75 | −1.69 |
| 8.00 | −0.88 | −1.68 |

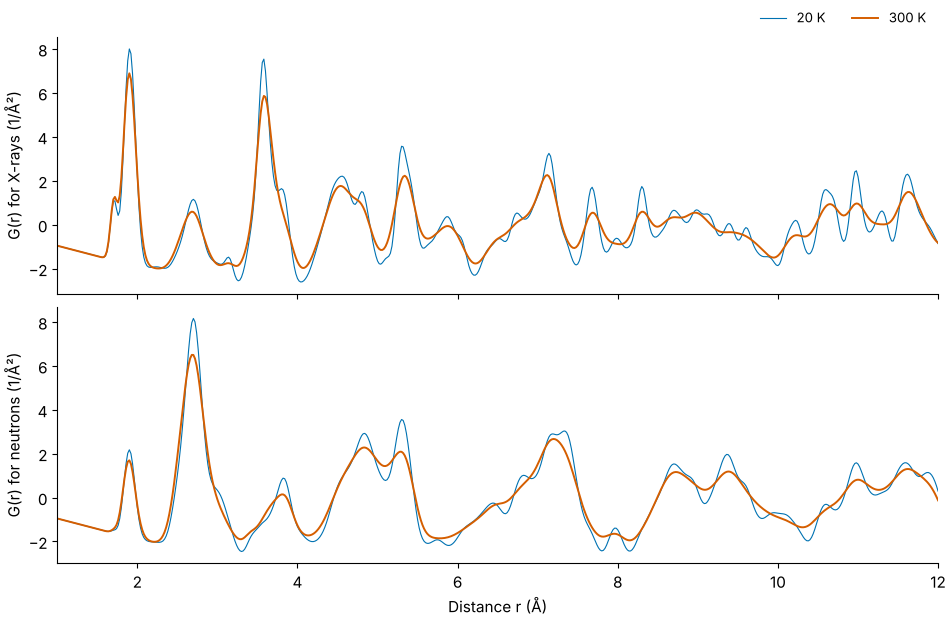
The reduced pair distribution function of S3 at 20 and 300 K, weighted for X-rays and for neutrons. The peaks' widths come from harmonic vibration alone, with no instrument's blur.

#### Kinetic energies and isotopes

An atom's kinetic energy K is half of its share of every mode's energy, and its mean force constant is its mass times its mean square angular frequency. K exceeds the classical 3kT/2 by an amount that, when hot, goes as the force constant over the mass, so among one element's sites the stiffest draws the heavy isotopes most. Modes too soft to count elsewhere are given their classical energy here. For a nominal isotope one unit heavier than the element's mean mass m, whether or not it has one, ln β = (K/kT − 3/2)/(m + 1), to first order in the mass. For the first site below at 300 K that is (46.501/25.852 − 1.5)/(19.00 + 1) = 14.94×10⁻³. Between two phases at equilibrium the difference of their 1000 ln β is the vibrational part of the fractionation, per thousand. In the heaviest elements the nucleus's size matters more.

| Element | Atoms | Nearest neighbour (Å) | K at 20 K (meV) | K at 300 K | K at 600 K | Force constant (N/m) | 1000 ln β at 300 K | At 600 K |
| --- | --- | --- | --- | --- | --- | --- | --- | --- |
| F | 1 | 1.981 | 28.718 | 46.501 | 81.595 | 124 | 14.94 | 3.91 |
| F | 1 | 1.871 | 29.025 | 47.149 | 81.986 | 136 | 16.19 | 4.28 |
| F | 1 | 1.875 | 27.031 | 46.122 | 81.422 | 119 | 14.21 | 3.74 |
| F | 1 | 1.846 | 28.944 | 47.151 | 81.999 | 137 | 16.20 | 4.30 |
| F | 1 | 1.856 | 28.761 | 47.007 | 81.915 | 134 | 15.92 | 4.22 |
| F | 1 | 1.899 | 28.815 | 47.074 | 81.935 | 135 | 16.05 | 4.24 |
| F | 1 | 1.722 | 30.305 | 49.715 | 83.623 | 190 | 21.16 | 5.87 |
| F | 1 | 1.721 | 30.506 | 49.797 | 83.668 | 192 | 21.31 | 5.91 |
| F | 1 | 1.838 | 28.648 | 46.865 | 81.831 | 131 | 15.64 | 4.13 |
| F | 1 | 1.901 | 28.752 | 47.091 | 81.952 | 135 | 16.08 | 4.25 |
| F | 1 | 1.979 | 28.625 | 46.503 | 81.598 | 124 | 14.94 | 3.91 |
| F | 1 | 1.709 | 26.008 | 48.214 | 82.830 | 166 | 18.25 | 5.10 |
| F | 1 | 1.890 | 29.471 | 47.281 | 82.049 | 138 | 16.45 | 4.34 |
| F | 1 | 1.861 | 29.447 | 47.320 | 82.081 | 139 | 16.52 | 4.38 |
| F | 1 | 1.849 | 28.839 | 47.089 | 81.964 | 136 | 16.08 | 4.26 |
| F | 1 | 1.911 | 29.289 | 47.264 | 82.034 | 138 | 16.41 | 4.33 |
| F | 1 | 1.727 | 30.219 | 49.620 | 83.558 | 188 | 20.97 | 5.80 |
| F | 1 | 1.910 | 29.103 | 47.147 | 81.969 | 136 | 16.19 | 4.27 |
| F | 1 | 1.843 | 28.549 | 46.806 | 81.797 | 130 | 15.53 | 4.10 |
| F | 1 | 1.899 | 28.870 | 47.191 | 82.009 | 137 | 16.27 | 4.31 |
| F | 1 | 1.903 | 27.701 | 46.422 | 81.582 | 124 | 14.79 | 3.89 |
| F | 1 | 1.892 | 29.507 | 47.302 | 82.060 | 138 | 16.49 | 4.36 |
| F | 1 | 1.856 | 31.669 | 48.289 | 82.581 | 154 | 18.40 | 4.86 |
| F | 1 | 1.846 | 28.795 | 47.173 | 82.018 | 137 | 16.24 | 4.31 |
| F | 1 | 1.857 | 29.659 | 47.429 | 82.141 | 141 | 16.73 | 4.43 |
| F | 1 | 1.723 | 30.480 | 49.735 | 83.628 | 191 | 21.19 | 5.87 |
| F | 1 | 1.695 | 30.846 | 50.282 | 84.002 | 203 | 22.25 | 6.23 |
| F | 1 | 1.691 | 30.461 | 50.323 | 84.045 | 205 | 22.33 | 6.28 |
| F | 1 | 1.891 | 27.645 | 46.339 | 81.541 | 122 | 14.62 | 3.85 |
| F | 1 | 1.869 | 27.201 | 46.214 | 81.473 | 120 | 14.38 | 3.79 |
| F | 1 | 1.899 | 27.616 | 46.384 | 81.562 | 123 | 14.71 | 3.87 |
| F | 1 | 1.859 | 31.537 | 48.219 | 82.542 | 153 | 18.26 | 4.82 |
| F | 1 | 1.871 | 29.208 | 47.259 | 82.048 | 138 | 16.40 | 4.34 |
| F | 1 | 1.852 | 28.875 | 47.068 | 81.948 | 135 | 16.03 | 4.25 |
| F | 1 | 1.842 | 29.005 | 47.290 | 82.084 | 140 | 16.46 | 4.38 |
| F | 1 | 1.694 | 30.573 | 50.251 | 83.992 | 203 | 22.19 | 6.22 |
| F | 1 | 1.896 | 29.043 | 47.229 | 82.024 | 137 | 16.35 | 4.32 |
| F | 1 | 1.693 | 30.318 | 50.292 | 84.026 | 204 | 22.27 | 6.26 |
| F | 1 | 1.886 | 27.878 | 46.457 | 81.606 | 124 | 14.85 | 3.92 |
| F | 1 | 1.709 | 26.457 | 48.326 | 82.889 | 168 | 18.47 | 5.16 |
| V | 1 | 1.691 | 36.868 | 54.311 | 86.358 | 748 | 11.57 | 3.28 |
| V | 1 | 1.694 | 36.777 | 54.221 | 86.303 | 743 | 11.50 | 3.26 |
| Co | 1 | 1.875 | 25.459 | 45.407 | 81.020 | 329 | 4.28 | 1.12 |
| Co | 1 | 1.849 | 25.311 | 45.417 | 81.035 | 331 | 4.29 | 1.12 |
| Co | 1 | 1.709 | 24.914 | 46.148 | 81.519 | 381 | 4.76 | 1.28 |
| Co | 1 | 1.843 | 25.953 | 45.809 | 81.255 | 352 | 4.54 | 1.19 |
| Co | 1 | 1.846 | 25.239 | 45.394 | 81.023 | 330 | 4.27 | 1.12 |
| Co | 1 | 1.838 | 25.944 | 45.822 | 81.264 | 353 | 4.55 | 1.20 |
| Co | 1 | 1.842 | 25.501 | 45.501 | 81.080 | 335 | 4.34 | 1.14 |
| Co | 1 | 1.709 | 24.949 | 46.116 | 81.500 | 379 | 4.74 | 1.27 |
| Co | 1 | 1.869 | 25.504 | 45.436 | 81.036 | 330 | 4.30 | 1.12 |
| Co | 1 | 1.846 | 25.499 | 45.487 | 81.072 | 334 | 4.33 | 1.13 |

### Limits

As a test, six supercells were drawn from the harmonic phonons' own distribution of displacements, with zero-point motion. This is the rms force that the harmonic constants miss in them, as a share of the whole, at the first of 100, 300 and 600 K where it passes 40%. A large share need not shift an element's mean frequency much.

| T (K) | All atoms of S3 | F | V | Co |
| --- | --- | --- | --- | --- |
| 600 | 45% | 45% | 44% | 46% |

The motion is harmonic, so the peaks are symmetric. These values have no error bar of their own. For these phonons DFT's structure of S3 was relaxed afresh in the learned potential, which changed it by 0.5% in volume and up to 0.57 Å in an atom's place. The phonons are those of the result, which can differ from the search's structure too. With the force constants interpolated between the supercell's own wave vectors, S3 has imaginary modes down to 0.12i THz, which are left out of any sum that meets them. At q = (0, 0, 1/2) in the conventional cell's reciprocal axes, interpolation gives 0.12i THz, and a supercell that holds that wave vector gives 0.30 THz. So that mode is an artefact of the interpolation. The potential has no spins, so magnetic order, its heat capacity and its coupling to the lattice are left out. In S3 45% of the rms force at 600 K isn't harmonic, so its values at that temperature and above are rough. No separate long-range electric term is added to the phonons, so the splitting of longitudinal from transverse optical modes is missing at Γ and rough near it.

Relaxed in the learned potential, S3 has the same structure as S1, with no atom over 0.01 Å from its counterpart. So these values are that one structure's, and can't tell those polymorphs apart.

## Optical properties of VCo5F20 in polymorph S3

It is one ordered structure, in space group P1.

#### Set-up

The cell has 52 atoms, and these vectors in Å, which fix the axes x, y and z and all fractional coordinates: a₁ = (5.2930, 0.0005, 0.0024); a₂ = (0.0001, 9.5548, -0.0024); a₃ = (-0.0665, -2.4719, 13.4831). The ground state is that of r²SCAN+rVV10 in VASP, at 600 eV on a 6×4×3 mesh, with 476 valence electrons. A Hubbard U − J of 3.3 eV on the d shell of Co is added, as calculated in VASP for this composition, chosen within the range tried to match HSE06's moment, and the structure is kept as it was relaxed, without a U and with the relaxation's own spins. That relaxation ended with no gap. The spins are in the lowest collinear order that was found for a cell of 52 atoms, with opposed sublattices.

```
       N       E                     dE             d eps       ncg     rms          rms(c)
DAV:   1     0.162878235717E+05    0.16288E+05   -0.21224E+05 64695   0.389E+03
DAV:   2     0.526421572681E+04   -0.11024E+05   -0.10002E+05 60945   0.164E+03
DAV:   3     0.935396060436E+03   -0.43288E+04   -0.40957E+04 81825   0.108E+03
DAV:   4    -0.206515673707E+03   -0.11419E+04   -0.10255E+04 84945   0.640E+02
DAV:   5    -0.529678914081E+03   -0.32316E+03   -0.29022E+03 85965   0.479E+02
DAV:   6    -0.636923368377E+03   -0.10724E+03   -0.10249E+03 86325   0.291E+02    0.726E+01
DAV:   7    -0.407241756599E+03    0.22968E+03   -0.63125E+02 83865   0.319E+02    0.500E+01
DAV:   8    -0.399423417255E+03    0.78183E+01   -0.16728E+02 85455   0.238E+02    0.539E+01
DAV:   9    -0.387091827208E+03    0.12332E+02   -0.68271E+01 84750   0.135E+02    0.454E+01
DAV:  10    -0.386139079059E+03    0.95275E+00   -0.48110E+01 81180   0.955E+01    0.353E+01
DAV:  11    -0.388541637143E+03   -0.24026E+01   -0.17518E+01 80580   0.841E+01    0.361E+01
DAV:  12    -0.387367961735E+03    0.11737E+01   -0.54094E+00 82050   0.568E+01    0.246E+01
DAV:  13    -0.388170055909E+03   -0.80209E+00   -0.69915E+00 82050   0.360E+01    0.171E+01
DAV:  14    -0.390296447661E+03   -0.21264E+01   -0.13226E+00 82035   0.253E+01    0.134E+01
DAV:  15    -0.391087819050E+03   -0.79137E+00   -0.40675E+00 84180   0.502E+01    0.599E+00
DAV:  16    -0.391710665256E+03   -0.62285E+00   -0.12919E+00 84225   0.285E+01    0.442E+00
DAV:  17    -0.391870438307E+03   -0.15977E+00   -0.36673E-01 83865   0.139E+01    0.263E+00
DAV:  18    -0.391838163263E+03    0.32275E-01   -0.15132E-01 84795   0.938E+00    0.180E+00
DAV:  19    -0.391850272974E+03   -0.12110E-01   -0.55617E-02 85665   0.525E+00    0.125E+00
DAV:  20    -0.391847649170E+03    0.26238E-02   -0.32410E-02 84525   0.541E+00    0.662E-01
DAV:  21    -0.391846787549E+03    0.86162E-03   -0.21139E-02 86220   0.363E+00    0.374E-01
DAV:  22    -0.391847587127E+03   -0.79958E-03   -0.82618E-03 86640   0.182E+00    0.265E-01
DAV:  23    -0.391848784223E+03   -0.11971E-02   -0.32264E-03 85920   0.129E+00    0.172E-01
DAV:  24    -0.391849593525E+03   -0.80930E-03   -0.21280E-03 86640   0.840E-01    0.124E-01
DAV:  25    -0.391850333023E+03   -0.73950E-03   -0.10036E-03 85845   0.700E-01    0.105E-01
DAV:  26    -0.391850904505E+03   -0.57148E-03   -0.64251E-04 81750   0.613E-01    0.971E-02
DAV:  27    -0.391851387876E+03   -0.48337E-03   -0.44283E-04 78030   0.482E-01    0.905E-02
DAV:  28    -0.391852079764E+03   -0.69189E-03   -0.57138E-04 64290   0.855E-01    0.880E-02
DAV:  29    -0.391852463294E+03   -0.38353E-03   -0.51385E-04 67965   0.452E-01    0.828E-02
DAV:  30    -0.391853420363E+03   -0.95707E-03   -0.16983E-03 76980   0.137E+00    0.799E-02
DAV:  31    -0.391854088948E+03   -0.66858E-03   -0.14055E-03 80955   0.912E-01    0.729E-02
DAV:  32    -0.391854673800E+03   -0.58485E-03   -0.85643E-04 71145   0.923E-01    0.688E-02
DAV:  33    -0.391855611970E+03   -0.93817E-03   -0.34210E-03 85020   0.199E+00    0.768E-02
DAV:  34    -0.391856056273E+03   -0.44430E-03   -0.15326E-03 76995   0.440E-01    0.626E-02
DAV:  35    -0.391856296028E+03   -0.23976E-03   -0.21119E-04 54060   0.415E-01    0.602E-02
DAV:  36    -0.391856872250E+03   -0.57622E-03   -0.19173E-03 79365   0.146E+00    0.686E-02
DAV:  37    -0.391857249286E+03   -0.37704E-03   -0.12460E-03 75630   0.696E-01    0.609E-02
DAV:  38    -0.391857498102E+03   -0.24882E-03   -0.37659E-04 62265   0.568E-01    0.607E-02
DAV:  39    -0.391857909072E+03   -0.41097E-03   -0.10391E-03 74325   0.975E-01    0.682E-02
DAV:  40    -0.391857967245E+03   -0.58173E-04   -0.40665E-04 71685   0.160E-01    0.613E-02
DAV:  41    -0.391857991626E+03   -0.24381E-04   -0.61089E-05 42315   0.134E-01    0.608E-02
DAV:  42    -0.391857947439E+03    0.44187E-04   -0.83355E-05 44820   0.409E-01    0.775E-02
DAV:  43    -0.391857962868E+03   -0.15430E-04   -0.30644E-05 34515   0.102E-01
   1 F= -.39185796E+03 E0= -.39185796E+03  d E =-.372829E-13  mag=     0.0001
```

Its density was then held while many empty bands were found on other meshes. ε₂ is the sum of the squared dipoles of all the vertical transitions at each energy, broadened by Gaussians of 0.1 eV, since tetrahedra need too much memory in so large a cell. This treats electrons and holes as independent, so it has no excitons, no local fields and no transitions that need a phonon. These are the optical run's main settings.

```
ENCUT = 600
NBANDS = 435
ISMEAR = 0
SIGMA = 0.1
ISPIN = 2
LDAU = True
LDAUL = -1 -1 2
LDAUU = 0.0 0.0 3.3
METAGGA = R2SCAN
LUSE_VDW = True
BPARAM = 11.95
CPARAM = 0.0093
ICHARG = 11
LOPTICS = True
OMEGAMAX = 120
NEDOS = 12001
CSHIFT = 1e-06
```

#### Convergence

Both meshes are moved off Γ by half a step, along each axis that has more than one point. A point that lies right on a light band's edge gives that edge too much weight. Here the edge isn't at Γ, so the mesh whose least direct gap is nearer the true one may overshoot, and the other fall short.

On the 2×1×1 mesh VASP's real part begins with the static tensor:

```
  frequency dependent      REAL DIELECTRIC FUNCTION (independent particle, no local field effects) density-density
     E(ev)        X           Y           Z
    0.000000    2.673303    2.896729    2.837604
```

On the 3×2×2 mesh VASP's real part begins with the static tensor:

```
  frequency dependent      REAL DIELECTRIC FUNCTION (independent particle, no local field effects) density-density
     E(ev)        X           Y           Z
    0.000000    2.717714    2.908940    2.859178
```

| Mesh | Distinct points | Bands | Complete to (eV) | Least direct gap (eV) | ε₁(0) along x | Along y | Along z | Mean |
| --- | --- | --- | --- | --- | --- | --- | --- | --- |
| 2×1×1 | 1 | 450 | 29.84 | 2.195 | 2.673 | 2.896 | 2.837 | 2.802 |
| 3×2×2 | 6 | 480 | 31.98 | 2.185 | 2.718 | 2.909 | 2.859 | 2.828 |

A run is complete up to its top band's lowest level, measured from the valence top. VASP rounds the number of bands up to suit its processors, so two meshes can have unlike numbers. The finer mesh is the one used from here on. As a check, the static limit was also summed directly from the dipoles at the mesh's points, as ε = 1 + (8π e²/V) Σ w r²/ΔE, where r² is the squared dipole as a mean over x, y and z, with e² = 14.400 eV Å, V = 681.85 Å³ and w each point's weight with its spins. That gives 2.828, against 2.829 from VASP. Up to 27 eV, where both runs are complete, this sum is 2.733 on the coarser mesh and 2.738 on the finer. The table shows how this sum and the oscillator strengths build up with the transitions' energy.

| Up to (eV) | ε₁(0) so far | Electrons' worth of strength |
| --- | --- | --- |
| 3 | 1.008 | 0.03 |
| 4 | 1.172 | 1.11 |
| 5 | 1.626 | 5.70 |
| 6 | 1.829 | 8.71 |
| 7 | 1.986 | 11.95 |
| 8 | 2.099 | 15.09 |
| 9 | 2.177 | 17.92 |
| 10 | 2.224 | 19.99 |
| 12 | 2.281 | 23.38 |
| 14 | 2.339 | 28.28 |
| 16 | 2.410 | 36.21 |
| 18 | 2.475 | 45.40 |
| 20 | 2.546 | 58.23 |
| 22 | 2.619 | 73.94 |
| 24 | 2.674 | 88.40 |
| 26 | 2.720 | 102.60 |
| 28 | 2.753 | 114.46 |
| 30 | 2.776 | 123.92 |
| all | 2.828 | 168.06 |

A complete set of bands would give about the cell's 476 electrons, so 308 are missing, all in transitions above 31.98 eV. One electron's strength at the energy ΔE adds (4π e² ħ²/mV)/ΔE² = 2.02 eV²/ΔE² to the static permittivity. So the permittivity here is too low, by at most 308 × 2.02/31.98² = 0.61, and by less as far as those transitions lie higher.

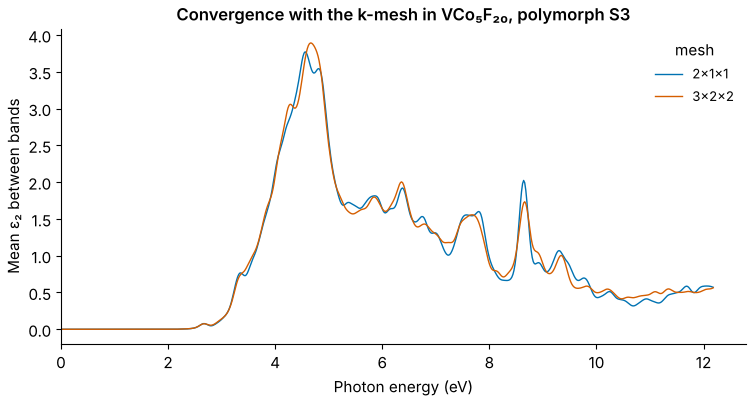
The mean ε₂ of transitions between bands on each k-mesh, as calculated, with no shift and no further smoothing.

#### The gap

The band edges were sought on the finer mesh and in a further run at the held density, at Γ and at the point of that mesh's least direct gap. These are VASP's levels in eV round the gap, where the edges and the least direct gap lie.

```
 spin component 2
 k-point     1 :       0.5000    0.2500    0.2500
  band No.  band energies     occupation
    237      -1.8942      1.00000
    238      -1.6560      1.00000
    239       0.5286      0.00000
    240       0.5529      0.00000
 spin component 2
 k-point     2 :       0.0000    0.0000    0.0000
  band No.  band energies     occupation
    237      -1.8972      1.00000
    238      -1.7127      1.00000
    239       0.4884      0.00000
    240       0.5253      0.00000
```

So r²SCAN+rVV10+U has the valence top at (0.5, 0.25, 0.25), spin 2 and the conduction bottom at Γ, spin 2, and its gap is 0.4884 − (-1.6560) = 2.144 eV. The least direct gap is 2.185 eV, at (0.5, 0.25, 0.25), spin 2.

A semilocal functional tends to make gaps too narrow, so the levels were calculated again in the hybrid HSE06, with no U. A gap needs fewer k-points than a spectrum does. It was run at 500 eV on a 3×2×1 mesh, with the points of those edges added at no weight where the mesh lacks them. r²SCAN+U was run first with the same settings and no rVV10, to give the starting orbitals and a gap to compare with.

```
 spin component 1
 k-point     1 :       0.0000    0.0000    0.0000
  band No.  band energies     occupation
    237      -1.9129      1.00000
    238      -1.7136      1.00000
    239       0.4843      0.00000
    240       0.5236      0.00000
 k-point     2 :       0.3333    0.0000    0.0000
  band No.  band energies     occupation
    237      -1.9035      1.00000
    238      -1.6683      1.00000
    239       0.5162      0.00000
    240       0.5405      0.00000
 k-point     3 :       0.0000    0.5000    0.0000
  band No.  band energies     occupation
    237      -1.9209      1.00000
    238      -1.7110      1.00000
    239       0.4880      0.00000
    240       0.5526      0.00000
 k-point     4 :       0.3333    0.5000    0.0000
  band No.  band energies     occupation
    237      -1.9028      1.00000
    238      -1.6699      1.00000
    239       0.5193      0.00000
    240       0.5482      0.00000
 k-point     5 :       0.5000    0.2500    0.2500
  band No.  band energies     occupation
    237      -1.8907      1.00000
    238      -1.6589      1.00000
    239       0.5222      0.00000
    240       0.5468      0.00000
 k-point     6 :      -0.1667    0.2500    0.2500
  band No.  band energies     occupation
    237      -1.9204      1.00000
    238      -1.6934      1.00000
    239       0.5002      0.00000
    240       0.5419      0.00000
 spin component 2
 k-point     1 :       0.0000    0.0000    0.0000
  band No.  band energies     occupation
    237      -1.8901      1.00000
    238      -1.7077      1.00000
    239       0.4851      0.00000
    240       0.5234      0.00000
 k-point     2 :       0.3333    0.0000    0.0000
  band No.  band energies     occupation
    237      -1.8993      1.00000
    238      -1.6608      1.00000
    239       0.5164      0.00000
    240       0.5402      0.00000
 k-point     3 :       0.0000    0.5000    0.0000
  band No.  band energies     occupation
    237      -1.9012      1.00000
    238      -1.7055      1.00000
    239       0.4885      0.00000
    240       0.5553      0.00000
 k-point     4 :       0.3333    0.5000    0.0000
  band No.  band energies     occupation
    237      -1.8959      1.00000
    238      -1.6629      1.00000
    239       0.5203      0.00000
    240       0.5474      0.00000
 k-point     5 :       0.5000    0.2500    0.2500
  band No.  band energies     occupation
    237      -1.8952      1.00000
    238      -1.6512      1.00000
    239       0.5218      0.00000
    240       0.5466      0.00000
 k-point     6 :      -0.1667    0.2500    0.2500
  band No.  band energies     occupation
    237      -1.9059      1.00000
    238      -1.6881      1.00000
    239       0.5007      0.00000
    240       0.5339      0.00000
```

Its gap is 0.4843 − (-1.6512) = 2.135 eV, and its least direct gap among these few points 2.173 eV. The hybrid then took these settings and cycles.

```
ENCUT = 500
NBANDS = 264
ISPIN = 2
GGA = PE
LHFCALC = True
HFSCREEN = 0.20787
PRECFOCK = Fast
```

```
       N       E                     dE             d eps       ncg     rms          rms(c)
DAV:   1    -0.368468428295E+03   -0.36847E+03   -0.43158E+00 11064   0.468E+01    0.310E+00
DAV:   2    -0.368420499670E+03    0.47929E-01   -0.16527E+00 12056   0.175E+01    0.163E+00
DAV:   3    -0.368443362164E+03   -0.22862E-01   -0.44626E-01 12560   0.799E+00    0.149E+00
DAV:   4    -0.368452615355E+03   -0.92532E-02   -0.95351E-02 11568   0.314E+00    0.121E+00
DAV:   5    -0.368450065847E+03    0.25495E-02   -0.34313E-02 10272   0.189E+00    0.841E-01
DAV:   6    -0.368452205391E+03   -0.21395E-02   -0.18264E-02  9144   0.110E+00    0.596E-01
DAV:   7    -0.368452350509E+03   -0.14512E-03   -0.33225E-03  5448   0.852E-01
   1 F= -.36845235E+03 E0= -.36845235E+03  d E =-.455567E-20  mag=    -0.0000
```

These are its levels at every point that was run.

```
 spin component 1
 k-point     1 :       0.0000    0.0000    0.0000
  band No.  band energies     occupation
    237      -2.7863      1.00000
    238      -2.5074      1.00000
    239       0.6576      0.00000
    240       0.6952      0.00000
 k-point     2 :       0.3333    0.0000    0.0000
  band No.  band energies     occupation
    237      -2.7920      1.00000
    238      -2.4914      1.00000
    239       0.7000      0.00000
    240       0.7074      0.00000
 k-point     3 :       0.0000    0.5000    0.0000
  band No.  band energies     occupation
    237      -2.8123      1.00000
    238      -2.5051      1.00000
    239       0.6698      0.00000
    240       0.7212      0.00000
 k-point     4 :       0.3333    0.5000    0.0000
  band No.  band energies     occupation
    237      -2.7960      1.00000
    238      -2.4916      1.00000
    239       0.7029      0.00000
    240       0.7179      0.00000
 k-point     5 :       0.5000    0.2500    0.2500
  band No.  band energies     occupation
    237      -2.7884      1.00000
    238      -2.4894      1.00000
    239       0.7056      0.00000
    240       0.7170      0.00000
 k-point     6 :      -0.1667    0.2500    0.2500
  band No.  band energies     occupation
    237      -2.8067      1.00000
    238      -2.4981      1.00000
    239       0.6819      0.00000
    240       0.7091      0.00000
 spin component 2
 k-point     1 :       0.0000    0.0000    0.0000
  band No.  band energies     occupation
    237      -2.7650      1.00000
    238      -2.4981      1.00000
    239       0.6562      0.00000
    240       0.6948      0.00000
 k-point     2 :       0.3333    0.0000    0.0000
  band No.  band energies     occupation
    237      -2.7879      1.00000
    238      -2.4803      1.00000
    239       0.6995      0.00000
    240       0.7053      0.00000
 k-point     3 :       0.0000    0.5000    0.0000
  band No.  band energies     occupation
    237      -2.7914      1.00000
    238      -2.4958      1.00000
    239       0.6676      0.00000
    240       0.7224      0.00000
 k-point     4 :       0.3333    0.5000    0.0000
  band No.  band energies     occupation
    237      -2.7897      1.00000
    238      -2.4807      1.00000
    239       0.7024      0.00000
    240       0.7157      0.00000
 k-point     5 :       0.5000    0.2500    0.2500
  band No.  band energies     occupation
    237      -2.7904      1.00000
    238      -2.4775      1.00000
    239       0.7051      0.00000
    240       0.7144      0.00000
 k-point     6 :      -0.1667    0.2500    0.2500
  band No.  band energies     occupation
    237      -2.7864      1.00000
    238      -2.4899      1.00000
    239       0.6772      0.00000
    240       0.7022      0.00000
```

The valence top lies at (0.5, 0.25, 0.25) in spin 2 and the conduction bottom at Γ in spin 2, so the gap is 0.6562 − (-2.4775) = 3.134 eV. Among these points the least direct gap is 3.154 eV, at Γ. At the same settings the hybrid thus changes the gap by +0.998 eV. Those settings, with no rVV10, a lower cutoff and fewer points, take the gap from r²SCAN+rVV10+U's 2.144 to 2.135 eV, which no error bar here covers. Against the gap of the spectrum's own bands, HSE06's lies 3.1337 − 2.1444 = 0.9893 eV higher. Moving all their empty levels up by that puts their least direct gap at 2.185 + 0.989 = 3.17 eV.

These are the gaps within each spin, from the levels of those two runs.

| Spin | r²SCAN+U (eV) | HSE06 (eV) | Change |
| --- | --- | --- | --- |
| 1 | 2.144 | 3.147 | +1.003 |
| 2 | 2.136 | 3.134 | +0.998 |

For an error bar both were run again on a 2×1×1 mesh. First r²SCAN+U, then HSE06:

```
 spin component 2
 k-point     2 :       0.5000    0.0000    0.0000
  band No.  band energies     occupation
    237      -1.8732      1.00000
    238      -1.6537      1.00000
    239       0.5229      0.00000
    240       0.5483      0.00000
 spin component 2
 k-point     1 :       0.0000    0.0000    0.0000
  band No.  band energies     occupation
    237      -1.9007      1.00000
    238      -1.7143      1.00000
    239       0.4816      0.00000
    240       0.5298      0.00000
```

```
 spin component 2
 k-point     2 :       0.5000    0.0000    0.0000
  band No.  band energies     occupation
    237      -2.7706      1.00000
    238      -2.4733      1.00000
    239       0.7040      0.00000
    240       0.7131      0.00000
 spin component 2
 k-point     1 :       0.0000    0.0000    0.0000
  band No.  band energies     occupation
    237      -2.7768      1.00000
    238      -2.4968      1.00000
    239       0.6536      0.00000
    240       0.7007      0.00000
```

Here the gaps are 0.4816 − (-1.6537) = 2.135 eV and 0.6536 − (-2.4733) = 3.127 eV, so the hybrid's change is +0.992 eV. HSE06's gaps on the two meshes differ by |3.1337 − 3.1269| = 0.0068 eV.

r²SCAN+U was also run with spinors and spin–orbit coupling, self-consistently on a 2×2×1 mesh with the points of those edges added, and with the spins along z. These are the edges without the coupling, and then with it, where each level holds one electron.

```
 spin component 2
 k-point     2 :       0.5000    0.0000    0.0000
  band No.  band energies     occupation
    237      -1.8876      1.00000
    238      -1.6534      1.00000
    239       0.5178      0.00000
    240       0.5429      0.00000
 spin component 2
 k-point     1 :       0.0000    0.0000    0.0000
  band No.  band energies     occupation
    237      -1.8953      1.00000
    238      -1.7127      1.00000
    239       0.4799      0.00000
    240       0.5243      0.00000
```

```
 k-point     2 :       0.5000    0.0000    0.0000
  band No.  band energies     occupation
    473      -1.9175      1.00000
    474      -1.9041      1.00000
    475      -1.7023      1.00000
    476      -1.6788      1.00000
    477       0.0796      0.00000
    478       0.5269      0.00000
    479       0.5505      0.00000
    480       0.5579      0.00000
 k-point     1 :       0.0000    0.0000    0.0000
  band No.  band energies     occupation
    473      -1.9158      1.00000
    474      -1.8808      1.00000
    475      -1.7567      1.00000
    476      -1.7414      1.00000
    477       0.0277      0.00000
    478       0.4879      0.00000
    479       0.5063      0.00000
    480       0.5360      0.00000
```

The gap goes from 0.4799 − (-1.6534) = 2.133 eV to 0.0277 − (-1.6788) = 1.707 eV, a change of -0.427 eV. Added to HSE06's gap, that gives 2.71 eV. The spectrum below leaves the coupling out.

#### Which transitions are allowed

A transition's oscillator strength along an axis is f = ΔE |r|² / (ħ²/2m), with r the dipole between its two states, read from VASP's file WAVEDER. It is added up over degenerate levels, for one spin. ħ²/2m is 3.810 eV Å². Here and below, physical constants are CODATA's. V1 is the highest filled band and C1 the lowest empty one. Here a transition counts as allowed if f reaches 0.05 along some axis, as forbidden if it stays under 0.001, and as weak in between. These are the lowest at the points of the further run, among those from at most the 11 highest filled bands to at most the 7 lowest empty ones, with r²SCAN+rVV10+U's own energies.

At (0.5, 0.25, 0.25):

| ΔE (eV) | Spin | From | To | r² along x, y, z (Å²) | f along x | f along y | f along z | Kind |
| --- | --- | --- | --- | --- | --- | --- | --- | --- |
| 2.185 | 2 | V1 (Co d 52% and F p 48%) | C1 (Co d 88% and F p 11%) | 0.0000, 0.0000, 0.0001 | 0.0000 | 0.0000 | 0.0001 | forbidden |
| 2.194 | 1 | V1 (Co d 51% and F p 48%) | C1 (Co d 88% and F p 11%) | 0.0000, 0.0000, 0.0001 | 0.0000 | 0.0000 | 0.0001 | forbidden |
| 2.209 | 2 | V1 (Co d 52% and F p 48%) | C2 (Co d 90%) | 0.0000, 0.0000, 0.0001 | 0.0000 | 0.0000 | 0.0001 | forbidden |
| 2.222 | 1 | V1 (Co d 51% and F p 48%) | C2 (Co d 90%) | 0.0000, 0.0000, 0.0001 | 0.0000 | 0.0000 | 0.0000 | forbidden |
| 2.255 | 2 | V1 (Co d 52% and F p 48%) | C3 (Co d 89% and F p 10%) | 0.0000, 0.0001, 0.0001 | 0.0000 | 0.0000 | 0.0000 | forbidden |
| 2.266 | 1 | V1 (Co d 51% and F p 48%) | C3 (Co d 89%) | 0.0000, 0.0000, 0.0000 | 0.0000 | 0.0000 | 0.0000 | forbidden |
| 2.296 | 2 | V1 (Co d 52% and F p 48%) | C4 (Co d 86% and F p 11%) | 0.0001, 0.0001, 0.0012 | 0.0001 | 0.0001 | 0.0007 | forbidden |
| 2.311 | 1 | V1 (Co d 51% and F p 48%) | C4 (Co d 86% and F p 11%) | 0.0001, 0.0000, 0.0010 | 0.0000 | 0.0000 | 0.0006 | forbidden |
| 2.419 | 1 | V2 (F p 55% and Co d 44%) | C1 (Co d 88% and F p 11%) | 0.0001, 0.0000, 0.0014 | 0.0001 | 0.0000 | 0.0009 | forbidden |
| 2.423 | 2 | V2 (F p 55% and Co d 44%) | C1 (Co d 88% and F p 11%) | 0.0000, 0.0000, 0.0015 | 0.0000 | 0.0000 | 0.0010 | forbidden |
| 2.446 | 1 | V2 (F p 55% and Co d 44%) | C2 (Co d 90%) | 0.0001, 0.0000, 0.0008 | 0.0000 | 0.0000 | 0.0005 | forbidden |
| 2.447 | 2 | V2 (F p 55% and Co d 44%) | C2 (Co d 90%) | 0.0000, 0.0000, 0.0009 | 0.0000 | 0.0000 | 0.0006 | forbidden |

At Γ:

| ΔE (eV) | Spin | From | To | r² along x, y, z (Å²) | f along x | f along y | f along z | Kind |
| --- | --- | --- | --- | --- | --- | --- | --- | --- |
| 2.201 | 2 | V1 (Co d 56% and F p 43%) | C1 (Co d 90%) | 0.0000, 0.0001, 0.0001 | 0.0000 | 0.0000 | 0.0001 | forbidden |
| 2.211 | 1 | V1 (Co d 56% and F p 44%) | C1 (Co d 90%) | 0.0000, 0.0000, 0.0000 | 0.0000 | 0.0000 | 0.0000 | forbidden |
| 2.238 | 2 | V1 (Co d 56% and F p 43%) | C2 (Co d 90%) | 0.0000, 0.0000, 0.0002 | 0.0000 | 0.0000 | 0.0001 | forbidden |
| 2.246 | 1 | V1 (Co d 56% and F p 44%) | C2 (Co d 90%) | 0.0000, 0.0000, 0.0001 | 0.0000 | 0.0000 | 0.0001 | forbidden |
| 2.301 | 2 | V1 (Co d 56% and F p 43%) | C3 (Co d 90%) | 0.0000, 0.0001, 0.0002 | 0.0000 | 0.0001 | 0.0001 | forbidden |
| 2.307 | 1 | V1 (Co d 56% and F p 44%) | C3 (Co d 90%) | 0.0000, 0.0001, 0.0001 | 0.0000 | 0.0001 | 0.0000 | forbidden |
| 2.359 | 2 | V1 (Co d 56% and F p 43%) | C4 (Co d 86% and F p 11%) | 0.0000, 0.0000, 0.0004 | 0.0000 | 0.0000 | 0.0002 | forbidden |
| 2.373 | 1 | V1 (Co d 56% and F p 44%) | C4 (Co d 86% and F p 11%) | 0.0000, 0.0000, 0.0001 | 0.0000 | 0.0000 | 0.0001 | forbidden |
| 2.386 | 2 | V2 (F p 57% and Co d 42%) | C1 (Co d 90%) | 0.0001, 0.0000, 0.0000 | 0.0001 | 0.0000 | 0.0000 | forbidden |
| 2.396 | 1 | V2 (F p 56% and Co d 43%) | C1 (Co d 90%) | 0.0000, 0.0000, 0.0000 | 0.0000 | 0.0000 | 0.0000 | forbidden |
| 2.422 | 2 | V2 (F p 57% and Co d 42%) | C2 (Co d 90%) | 0.0003, 0.0000, 0.0002 | 0.0002 | 0.0000 | 0.0001 | forbidden |
| 2.431 | 1 | V2 (F p 56% and Co d 43%) | C2 (Co d 90%) | 0.0002, 0.0000, 0.0001 | 0.0001 | 0.0000 | 0.0001 | forbidden |

The lowest transition, at (0.5, 0.25, 0.25), goes from Co d 52% and F p 48% to Co d 88% and F p 11%. It is forbidden. None of the transitions listed is allowed.

#### The spectrum

These are rows of VASP's imaginary part, every 0.1 eV and then every 0.5, on the 3×2×2 mesh, from just under the gap, before any shift.

```
  frequency dependent IMAGINARY DIELECTRIC FUNCTION (independent particle, no local field effects) density-density
     E(ev)      X         Y         Z
    1.900000    0.000000    0.000000    0.000000
    2.000000    0.000002    0.000003    0.000027
    2.100000    0.000055    0.000092    0.000681
    2.200000    0.000337    0.000602    0.004328
    2.300000    0.000864    0.001265    0.010972
    2.400000    0.002722    0.002602    0.019561
    2.500000    0.006757    0.007788    0.043875
    2.600000    0.015095    0.015386    0.136921
    2.700000    0.025023    0.023642    0.170689
    2.800000    0.022516    0.050099    0.092083
    2.900000    0.043773    0.118315    0.096170
    3.000000    0.087878    0.135651    0.201186
    3.100000    0.158971    0.168611    0.328589
    3.200000    0.312008    0.335813    0.560097
    3.300000    0.436064    0.591396    0.970908
    3.400000    0.459892    0.766013    1.080495
    3.500000    0.611593    1.016969    1.043137
    3.600000    0.877442    1.199117    1.018469
    3.700000    1.197901    1.349943    1.123901
    3.800000    1.371821    1.620611    1.582516
    3.900000    1.334997    1.757174    2.177735
    4.000000    1.509194    2.063154    2.648797
    4.100000    2.007538    2.603090    2.970017
    4.200000    2.546456    3.126866    3.014626
    4.300000    2.623435    3.463225    3.045247
    4.400000    2.323877    3.833093    2.909030
    4.500000    2.420538    4.818149    2.949980
    4.600000    2.937865    5.654227    2.858775
    4.700000    3.539257    5.265829    2.781218
    4.800000    3.910796    3.993422    3.231635
    4.900000    3.363212    3.086314    3.194352
    5.000000    2.549035    2.441046    2.510180
    5.100000    2.107111    1.941459    2.072480
    5.200000    1.818251    1.798174    1.841996
    5.300000    1.481213    1.774462    1.743223
    5.400000    1.369214    1.719241    1.664515
    5.500000    1.474001    1.756724    1.497519
    5.600000    1.616977    1.717350    1.539933
    5.700000    1.592634    1.725543    1.663137
    5.800000    1.636025    1.840187    1.836050
    5.900000    1.620152    1.692737    1.976876
    6.000000    1.384802    1.552243    1.983876
    6.100000    1.287241    1.511838    2.078851
    6.200000    1.447443    1.393533    2.358758
    6.300000    1.567611    1.346427    2.878926
    6.400000    1.535010    1.379643    2.960869
    6.500000    1.488658    1.291782    2.151030
    6.600000    1.451636    1.153339    1.675693
    6.700000    1.456569    1.013381    1.719349
    6.800000    1.647156    0.900032    1.748971
    6.900000    1.652521    0.930883    1.485529
    7.000000    1.473247    1.020745    1.386410
    7.100000    1.288949    1.103655    1.238446
    7.200000    1.184337    1.277644    1.076013
    7.300000    1.198188    1.198765    1.150681
    7.400000    1.380616    1.166814    1.411612
    7.500000    1.327373    1.574590    1.527402
    7.600000    1.192814    2.125668    1.295310
    7.700000    1.153685    2.467364    1.046691
    7.800000    0.984279    2.497066    0.898226
    7.900000    0.816213    1.889585    0.850881
    8.000000    0.762418    1.159097    0.737668
    8.100000    0.793635    0.897094    0.705300
    8.200000    0.815179    0.766795    0.657747
    8.300000    0.843129    0.737274    0.590775
    8.400000    0.983485    0.838428    0.594945
    8.500000    1.471081    1.105373    0.547741
    8.600000    2.497433    1.727572    0.490855
    8.700000    2.404216    2.053607    0.494715
    8.800000    1.406586    1.490739    0.604184
    8.900000    1.002501    1.272082    0.866321
    9.000000    0.763691    0.928219    0.972328
    9.100000    0.625411    0.559212    1.083496
    9.200000    0.555145    0.474276    1.389085
    9.300000    0.646286    0.595439    1.698589
    9.400000    0.740460    0.610851    1.461886
    9.500000    0.683391    0.437502    0.916374
    9.600000    0.662154    0.418867    0.605086
    9.700000    0.676490    0.462285    0.527524
    9.800000    0.851818    0.467133    0.441808
    9.900000    0.911511    0.400079    0.352325
   10.000000    0.715038    0.432850    0.344512
   10.100000    0.632908    0.550319    0.352573
   10.200000    0.612396    0.635505    0.397327
   10.300000    0.564418    0.537713    0.426933
   10.400000    0.502062    0.421553    0.385208
   10.500000    0.450994    0.374999    0.424917
   10.600000    0.398983    0.419033    0.488011
   10.700000    0.392685    0.438565    0.456285
   10.800000    0.423564    0.443570    0.486473
   10.900000    0.428855    0.431361    0.523736
   11.000000    0.449052    0.465505    0.519028
   11.100000    0.472284    0.507958    0.548974
   11.200000    0.460475    0.520112    0.474602
   11.300000    0.552994    0.564674    0.487408
   11.400000    0.537902    0.561112    0.499743
   11.500000    0.502149    0.504369    0.509224
   11.600000    0.492643    0.484722    0.521910
   11.700000    0.493310    0.508008    0.533507
   11.800000    0.455183    0.506010    0.547849
   11.900000    0.448375    0.500975    0.557611
   12.000000    0.477405    0.548637    0.565351
   12.100000    0.522531    0.552321    0.571204
   12.500000    0.554187    0.554332    0.580097
   13.000000    0.597931    0.536966    0.611592
   13.500000    0.607281    0.585788    0.633635
   14.000000    0.692429    0.745941    0.707479
   14.500000    0.754934    0.762669    0.783267
   15.000000    0.862359    0.842105    0.858462
   15.500000    0.925924    0.872739    0.859184
   16.000000    0.912239    0.900757    0.832854
   16.500000    0.903665    0.847461    0.795042
   17.000000    0.878640    0.824921    0.835044
   17.500000    0.875475    0.823065    0.842938
   18.000000    0.926473    0.906644    0.928465
   18.500000    0.973247    1.030843    1.029041
   19.000000    1.083703    1.087229    1.004034
   19.500000    1.155537    1.190232    1.116928
   20.000000    1.132436    1.215259    1.157850
   20.500000    1.227442    1.188046    1.195297
   21.000000    1.245113    1.185659    1.142815
   21.500000    1.257373    1.167805    1.147191
   22.000000    1.149815    1.102810    1.133691
   22.500000    1.086308    1.014096    1.109129
   23.000000    0.971905    0.957434    0.991002
   23.500000    0.914142    0.966467    0.968223
   24.000000    0.812884    0.936104    0.924526
```

Every transition under 30 eV was moved up by the 0.989 eV that brings the gap to HSE06's, with its dipole kept, and ε₁ was found again. That takes the mean static permittivity from 2.83 to 2.60, with principal values from 2.49 to 2.67.

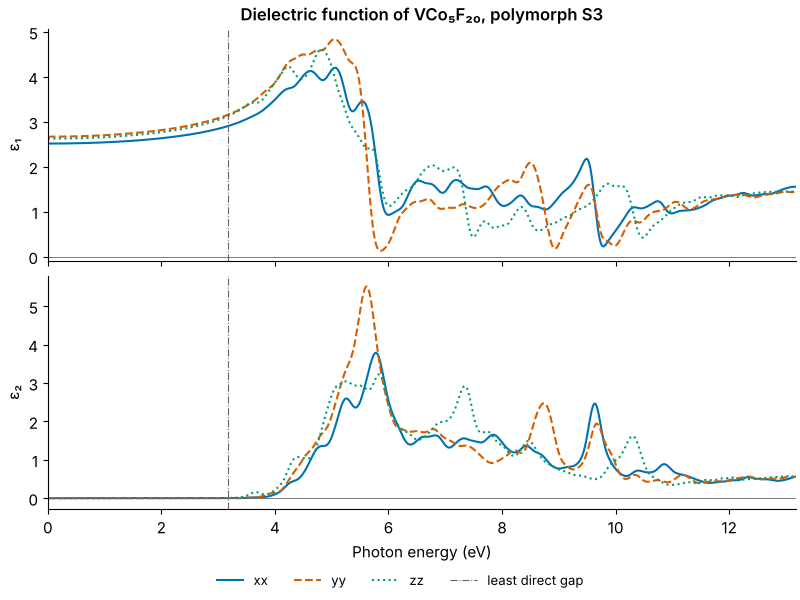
The real (top) and imaginary (bottom) diagonal parts of the dielectric tensor from independent transitions in r²SCAN+rVV10+U, moved up by 0.99 eV to HSE06's gap, smoothed by 0.05 eV.

The table gives the tensor that results, in the axes above, each value as a mean over 0.02 eV. The complex index is n + ik = √ε, the absorption coefficient is α = 4πk/λ, and the reflectance face on is |(√ε − 1)/(√ε + 1)|². In the table n, k and α are those of the mean of the tensor's diagonal, and R is the mean over its three principal polarisations.

| Energy (eV) | ε₁ xx | ε₁ yy | ε₁ zz | ε₁ xy | ε₁ xz | ε₁ yz | ε₂ xx | ε₂ yy | ε₂ zz | ε₂ xy | ε₂ xz | ε₂ yz | n | k | α (1/µm) | R (%) |
| --- | --- | --- | --- | --- | --- | --- | --- | --- | --- | --- | --- | --- | --- | --- | --- | --- |
| 0.0 | 2.51 | 2.67 | 2.62 | 0.00 | 0.06 | 0.00 | 0.00 | 0.00 | 0.00 | 0.00 | 0.00 | 0.00 | 1.613 | 0.000 | 0.00 | 5.5 |
| 0.5 | 2.52 | 2.68 | 2.63 | 0.00 | 0.06 | 0.00 | 0.00 | 0.00 | 0.00 | 0.00 | 0.00 | 0.00 | 1.615 | 0.000 | 0.00 | 5.5 |
| 1.0 | 2.54 | 2.70 | 2.66 | 0.00 | 0.06 | 0.00 | 0.00 | 0.00 | 0.00 | 0.00 | 0.00 | 0.00 | 1.623 | 0.000 | 0.00 | 5.6 |
| 1.5 | 2.58 | 2.74 | 2.70 | 0.00 | 0.06 | 0.00 | 0.00 | 0.00 | 0.00 | 0.00 | 0.00 | 0.00 | 1.635 | 0.000 | 0.00 | 5.8 |
| 2.0 | 2.63 | 2.81 | 2.77 | 0.00 | 0.07 | 0.00 | 0.00 | 0.00 | 0.00 | 0.00 | 0.00 | 0.00 | 1.655 | 0.000 | 0.00 | 6.1 |
| 2.2 | 2.66 | 2.85 | 2.80 | 0.00 | 0.07 | 0.00 | 0.00 | 0.00 | 0.00 | 0.00 | 0.00 | 0.00 | 1.665 | 0.000 | 0.00 | 6.2 |
| 2.3 | 2.68 | 2.87 | 2.82 | 0.00 | 0.07 | 0.00 | 0.00 | 0.00 | 0.00 | 0.00 | 0.00 | 0.00 | 1.671 | 0.000 | 0.00 | 6.3 |
| 2.4 | 2.70 | 2.89 | 2.85 | 0.00 | 0.07 | 0.00 | 0.00 | 0.00 | 0.00 | 0.00 | 0.00 | 0.00 | 1.677 | 0.000 | 0.00 | 6.4 |
| 2.5 | 2.72 | 2.92 | 2.87 | 0.00 | 0.08 | 0.00 | 0.00 | 0.00 | 0.00 | 0.00 | 0.00 | 0.00 | 1.684 | 0.000 | 0.00 | 6.5 |
| 2.6 | 2.74 | 2.94 | 2.90 | 0.00 | 0.08 | 0.00 | 0.00 | 0.00 | 0.00 | 0.00 | 0.00 | 0.00 | 1.691 | 0.000 | 0.00 | 6.6 |
| 2.7 | 2.76 | 2.97 | 2.93 | 0.00 | 0.08 | 0.00 | 0.00 | 0.00 | 0.00 | 0.00 | 0.00 | 0.00 | 1.699 | 0.000 | 0.00 | 6.7 |
| 2.8 | 2.79 | 3.00 | 2.96 | 0.00 | 0.08 | 0.00 | 0.00 | 0.00 | 0.00 | 0.00 | 0.00 | 0.00 | 1.708 | 0.000 | 0.00 | 6.8 |
| 2.9 | 2.81 | 3.04 | 3.00 | 0.00 | 0.09 | 0.00 | 0.00 | 0.00 | 0.00 | 0.00 | 0.00 | 0.00 | 1.717 | 0.000 | 0.00 | 7.0 |
| 3.0 | 2.84 | 3.08 | 3.04 | 0.00 | 0.09 | 0.00 | 0.00 | 0.00 | 0.00 | 0.00 | 0.00 | 0.00 | 1.728 | 0.000 | 0.00 | 7.1 |
| 3.1 | 2.88 | 3.12 | 3.09 | 0.00 | 0.09 | 0.00 | 0.00 | 0.00 | 0.00 | 0.00 | 0.00 | 0.00 | 1.740 | 0.000 | 0.00 | 7.3 |
| 3.2 | 2.91 | 3.17 | 3.14 | 0.00 | 0.10 | 0.00 | 0.00 | 0.00 | 0.00 | 0.00 | 0.00 | 0.00 | 1.753 | 0.001 | 0.02 | 7.5 |
| 3.3 | 2.96 | 3.22 | 3.20 | 0.00 | 0.11 | 0.00 | 0.00 | 0.00 | 0.01 | 0.00 | 0.00 | 0.00 | 1.768 | 0.001 | 0.04 | 7.7 |
| 3.4 | 3.00 | 3.28 | 3.27 | 0.00 | 0.11 | 0.00 | 0.00 | 0.00 | 0.02 | 0.00 | 0.01 | 0.00 | 1.785 | 0.003 | 0.09 | 7.9 |
| 3.5 | 3.06 | 3.35 | 3.37 | 0.00 | 0.11 | 0.00 | 0.01 | 0.01 | 0.05 | 0.00 | 0.01 | 0.00 | 1.806 | 0.006 | 0.22 | 8.2 |
| 3.6 | 3.12 | 3.43 | 3.44 | 0.00 | 0.12 | 0.00 | 0.02 | 0.02 | 0.15 | 0.00 | 0.00 | 0.00 | 1.825 | 0.017 | 0.60 | 8.5 |
| 3.7 | 3.18 | 3.53 | 3.41 | 0.00 | 0.14 | 0.00 | 0.02 | 0.02 | 0.16 | 0.00 | 0.00 | 0.00 | 1.836 | 0.019 | 0.72 | 8.7 |
| 3.8 | 3.26 | 3.65 | 3.51 | 0.00 | 0.15 | 0.00 | 0.02 | 0.06 | 0.09 | 0.00 | 0.01 | 0.00 | 1.864 | 0.015 | 0.58 | 9.1 |
| 3.9 | 3.37 | 3.75 | 3.70 | 0.01 | 0.17 | 0.00 | 0.05 | 0.12 | 0.11 | 0.00 | 0.01 | 0.00 | 1.900 | 0.024 | 0.96 | 9.6 |
| 4.0 | 3.49 | 3.85 | 3.88 | 0.01 | 0.20 | -0.01 | 0.09 | 0.14 | 0.22 | 0.00 | 0.03 | 0.00 | 1.934 | 0.038 | 1.55 | 10.1 |
| 4.1 | 3.63 | 4.06 | 4.04 | 0.00 | 0.23 | -0.01 | 0.17 | 0.18 | 0.34 | 0.00 | 0.05 | -0.01 | 1.978 | 0.058 | 2.42 | 10.8 |
| 4.2 | 3.74 | 4.28 | 4.25 | 0.01 | 0.26 | -0.01 | 0.33 | 0.36 | 0.59 | 0.00 | 0.12 | -0.03 | 2.025 | 0.105 | 4.48 | 11.6 |
| 4.3 | 3.75 | 4.38 | 4.19 | 0.02 | 0.18 | 0.02 | 0.44 | 0.62 | 1.00 | 0.01 | 0.21 | -0.02 | 2.033 | 0.169 | 7.36 | 11.9 |
| 4.4 | 3.86 | 4.44 | 3.97 | 0.01 | 0.10 | 0.02 | 0.47 | 0.79 | 1.08 | 0.02 | 0.17 | 0.00 | 2.031 | 0.192 | 8.57 | 12.0 |
| 4.5 | 4.03 | 4.52 | 3.95 | 0.00 | 0.10 | 0.01 | 0.64 | 1.05 | 1.04 | 0.02 | 0.12 | -0.01 | 2.053 | 0.221 | 10.08 | 12.4 |
| 4.6 | 4.15 | 4.47 | 4.09 | 0.00 | 0.14 | 0.02 | 0.91 | 1.21 | 1.02 | 0.01 | 0.12 | 0.00 | 2.074 | 0.252 | 11.74 | 12.8 |
| 4.7 | 4.10 | 4.59 | 4.41 | 0.00 | 0.13 | 0.02 | 1.23 | 1.38 | 1.16 | 0.01 | 0.16 | 0.02 | 2.110 | 0.297 | 14.15 | 13.5 |
| 4.8 | 3.92 | 4.58 | 4.66 | 0.02 | 0.11 | -0.01 | 1.38 | 1.65 | 1.66 | 0.01 | 0.13 | 0.02 | 2.127 | 0.367 | 17.86 | 14.1 |
| 4.9 | 3.94 | 4.63 | 4.53 | 0.01 | 0.20 | -0.02 | 1.34 | 1.77 | 2.22 | 0.04 | 0.11 | 0.00 | 2.131 | 0.417 | 20.72 | 14.5 |
| 5.0 | 4.18 | 4.84 | 4.28 | -0.01 | 0.24 | -0.01 | 1.56 | 2.12 | 2.71 | 0.05 | 0.25 | 0.01 | 2.162 | 0.492 | 24.95 | 15.6 |
| 5.1 | 4.22 | 4.83 | 3.72 | -0.05 | 0.17 | -0.04 | 2.06 | 2.64 | 2.95 | 0.04 | 0.33 | -0.01 | 2.147 | 0.594 | 30.72 | 16.3 |
| 5.2 | 3.87 | 4.65 | 3.43 | -0.06 | 0.10 | -0.01 | 2.57 | 3.17 | 3.02 | 0.00 | 0.44 | -0.06 | 2.112 | 0.691 | 36.44 | 16.9 |
| 5.3 | 3.29 | 4.33 | 3.00 | -0.03 | -0.13 | 0.03 | 2.60 | 3.50 | 3.04 | -0.02 | 0.41 | -0.05 | 2.026 | 0.752 | 40.38 | 16.7 |
| 5.4 | 3.21 | 4.31 | 2.81 | -0.04 | -0.15 | 0.04 | 2.31 | 3.92 | 2.91 | 0.00 | 0.27 | -0.02 | 2.005 | 0.760 | 41.60 | 16.5 |
| 5.5 | 3.46 | 3.90 | 2.62 | -0.04 | -0.21 | 0.06 | 2.46 | 4.91 | 2.95 | -0.07 | 0.26 | 0.00 | 2.015 | 0.854 | 47.62 | 17.8 |
| 5.6 | 3.43 | 2.52 | 2.38 | 0.07 | -0.29 | 0.04 | 3.01 | 5.66 | 2.84 | -0.03 | 0.08 | 0.05 | 1.938 | 0.990 | 56.17 | 19.3 |
| 5.7 | 2.98 | 0.80 | 2.46 | 0.00 | -0.13 | -0.01 | 3.62 | 5.17 | 2.82 | 0.09 | -0.08 | 0.02 | 1.799 | 1.075 | 62.10 | 20.5 |
| 5.8 | 1.95 | 0.12 | 2.18 | -0.09 | 0.02 | 0.02 | 3.89 | 3.88 | 3.27 | 0.00 | -0.02 | 0.00 | 1.637 | 1.124 | 66.09 | 21.3 |
| 5.9 | 1.04 | 0.13 | 1.34 | -0.01 | 0.03 | 0.02 | 3.25 | 3.00 | 3.12 | -0.05 | 0.02 | 0.03 | 1.427 | 1.095 | 65.47 | 20.0 |
| 6.0 | 0.90 | 0.27 | 1.08 | 0.01 | 0.12 | 0.00 | 2.49 | 2.39 | 2.45 | -0.01 | 0.01 | 0.04 | 1.287 | 0.950 | 57.78 | 16.4 |
| 6.1 | 0.99 | 0.58 | 1.20 | -0.01 | 0.20 | -0.01 | 2.08 | 1.91 | 2.05 | 0.00 | 0.16 | 0.02 | 1.252 | 0.804 | 49.71 | 12.7 |
| 6.2 | 1.04 | 0.92 | 1.35 | -0.01 | 0.11 | 0.00 | 1.79 | 1.80 | 1.83 | -0.02 | 0.30 | 0.01 | 1.269 | 0.712 | 44.75 | 10.3 |
| 6.3 | 1.22 | 1.04 | 1.48 | -0.01 | -0.01 | -0.01 | 1.45 | 1.76 | 1.74 | -0.01 | 0.31 | 0.02 | 1.288 | 0.640 | 40.87 | 8.8 |
| 6.4 | 1.53 | 1.18 | 1.51 | -0.01 | -0.09 | -0.01 | 1.37 | 1.72 | 1.64 | -0.02 | 0.28 | 0.01 | 1.327 | 0.594 | 38.54 | 8.2 |
| 6.5 | 1.71 | 1.23 | 1.69 | 0.00 | -0.14 | 0.00 | 1.50 | 1.76 | 1.50 | -0.01 | 0.20 | 0.01 | 1.369 | 0.578 | 38.11 | 8.2 |
| 6.6 | 1.66 | 1.23 | 1.89 | -0.01 | -0.12 | -0.01 | 1.62 | 1.71 | 1.55 | -0.01 | 0.14 | 0.01 | 1.392 | 0.585 | 39.10 | 8.4 |
| 6.7 | 1.62 | 1.31 | 2.00 | 0.00 | -0.10 | -0.02 | 1.58 | 1.73 | 1.67 | -0.02 | 0.11 | 0.00 | 1.411 | 0.589 | 40.00 | 8.6 |
| 6.8 | 1.60 | 1.18 | 2.05 | 0.01 | -0.04 | -0.01 | 1.65 | 1.84 | 1.86 | -0.02 | 0.10 | -0.01 | 1.416 | 0.628 | 43.31 | 9.4 |
| 6.9 | 1.43 | 1.05 | 1.93 | 0.01 | 0.01 | 0.00 | 1.61 | 1.68 | 1.99 | -0.01 | 0.17 | 0.00 | 1.371 | 0.641 | 44.84 | 9.3 |
| 7.0 | 1.42 | 1.08 | 1.89 | 0.01 | -0.05 | 0.00 | 1.36 | 1.55 | 1.98 | -0.01 | 0.24 | 0.00 | 1.351 | 0.603 | 42.77 | 8.4 |
| 7.1 | 1.65 | 1.09 | 1.98 | 0.00 | -0.14 | 0.01 | 1.30 | 1.50 | 2.09 | 0.00 | 0.23 | 0.01 | 1.385 | 0.588 | 42.31 | 8.4 |
| 7.2 | 1.72 | 1.08 | 2.00 | 0.00 | -0.16 | -0.02 | 1.46 | 1.38 | 2.41 | -0.01 | 0.16 | 0.02 | 1.409 | 0.621 | 45.33 | 9.0 |
| 7.3 | 1.64 | 1.19 | 1.64 | 0.00 | -0.11 | -0.01 | 1.57 | 1.36 | 2.92 | -0.02 | 0.17 | -0.01 | 1.403 | 0.694 | 51.37 | 10.2 |
| 7.4 | 1.51 | 1.13 | 0.71 | 0.02 | -0.17 | 0.01 | 1.53 | 1.38 | 2.90 | -0.01 | 0.20 | -0.01 | 1.295 | 0.747 | 56.00 | 11.2 |
| 7.5 | 1.51 | 1.08 | 0.34 | 0.02 | -0.21 | 0.00 | 1.49 | 1.28 | 2.08 | 0.00 | 0.14 | 0.01 | 1.198 | 0.676 | 51.38 | 10.3 |
| 7.6 | 1.49 | 1.09 | 0.67 | 0.01 | -0.20 | -0.01 | 1.44 | 1.14 | 1.67 | 0.00 | 0.12 | 0.00 | 1.197 | 0.592 | 45.59 | 8.1 |
| 7.7 | 1.59 | 1.16 | 0.83 | 0.01 | -0.24 | 0.00 | 1.48 | 1.00 | 1.74 | 0.00 | 0.10 | 0.00 | 1.232 | 0.570 | 44.51 | 7.7 |
| 7.8 | 1.49 | 1.34 | 0.66 | 0.02 | -0.24 | 0.00 | 1.66 | 0.90 | 1.72 | 0.00 | 0.03 | 0.00 | 1.225 | 0.581 | 45.97 | 8.1 |
| 7.9 | 1.25 | 1.52 | 0.63 | 0.01 | -0.20 | 0.00 | 1.64 | 0.94 | 1.46 | 0.01 | -0.01 | 0.00 | 1.203 | 0.560 | 44.84 | 7.8 |
| 8.0 | 1.11 | 1.62 | 0.71 | -0.01 | -0.14 | 0.00 | 1.45 | 1.03 | 1.39 | 0.01 | -0.01 | 0.00 | 1.198 | 0.538 | 43.59 | 7.2 |
| 8.1 | 1.14 | 1.71 | 0.69 | 0.00 | -0.13 | 0.00 | 1.27 | 1.12 | 1.21 | -0.02 | 0.03 | -0.01 | 1.197 | 0.502 | 41.20 | 6.6 |
| 8.2 | 1.24 | 1.68 | 0.90 | 0.02 | -0.16 | 0.01 | 1.18 | 1.28 | 1.07 | -0.01 | 0.07 | 0.00 | 1.227 | 0.480 | 39.93 | 5.8 |
| 8.3 | 1.38 | 1.63 | 1.10 | 0.01 | -0.22 | 0.00 | 1.21 | 1.18 | 1.17 | 0.01 | 0.02 | 0.00 | 1.261 | 0.470 | 39.55 | 5.7 |
| 8.4 | 1.31 | 1.95 | 1.10 | 0.01 | -0.19 | 0.01 | 1.39 | 1.20 | 1.44 | 0.00 | -0.02 | -0.01 | 1.310 | 0.513 | 43.70 | 6.9 |
| 8.5 | 1.11 | 2.14 | 0.76 | 0.00 | -0.19 | 0.01 | 1.31 | 1.63 | 1.52 | 0.00 | -0.06 | 0.01 | 1.291 | 0.575 | 49.53 | 8.4 |
| 8.6 | 1.12 | 1.92 | 0.56 | 0.02 | -0.15 | 0.00 | 1.19 | 2.18 | 1.26 | -0.01 | -0.06 | 0.01 | 1.256 | 0.613 | 53.42 | 8.9 |
| 8.7 | 1.07 | 1.39 | 0.59 | 0.03 | -0.16 | 0.01 | 1.14 | 2.48 | 1.03 | 0.01 | -0.07 | 0.02 | 1.198 | 0.647 | 57.06 | 9.1 |
| 8.8 | 1.03 | 0.65 | 0.69 | 0.02 | -0.12 | -0.01 | 0.96 | 2.45 | 0.89 | 0.03 | -0.12 | 0.03 | 1.102 | 0.650 | 58.01 | 8.9 |
| 8.9 | 1.17 | 0.12 | 0.73 | 0.00 | -0.05 | -0.02 | 0.81 | 1.81 | 0.84 | 0.04 | -0.09 | 0.00 | 1.003 | 0.576 | 51.96 | 8.5 |
| 9.0 | 1.33 | 0.25 | 0.79 | -0.03 | -0.06 | 0.00 | 0.76 | 1.11 | 0.73 | 0.02 | -0.02 | 0.00 | 0.991 | 0.438 | 39.96 | 6.3 |
| 9.1 | 1.47 | 0.60 | 0.88 | -0.01 | -0.11 | 0.00 | 0.80 | 0.88 | 0.71 | 0.00 | -0.03 | 0.00 | 1.061 | 0.375 | 34.61 | 4.2 |
| 9.2 | 1.55 | 0.83 | 0.90 | -0.01 | -0.10 | 0.00 | 0.82 | 0.75 | 0.64 | 0.02 | -0.06 | 0.00 | 1.099 | 0.335 | 31.28 | 3.2 |
| 9.3 | 1.74 | 1.13 | 1.02 | -0.02 | -0.08 | -0.01 | 0.86 | 0.75 | 0.59 | 0.01 | -0.07 | 0.01 | 1.180 | 0.310 | 29.20 | 2.9 |
| 9.4 | 1.99 | 1.37 | 1.07 | -0.04 | -0.08 | -0.01 | 1.01 | 0.86 | 0.59 | 0.01 | -0.06 | 0.00 | 1.257 | 0.326 | 31.07 | 3.5 |
| 9.5 | 2.29 | 1.63 | 1.13 | -0.05 | -0.10 | -0.01 | 1.58 | 1.16 | 0.54 | -0.02 | -0.09 | 0.00 | 1.358 | 0.403 | 38.77 | 5.2 |
| 9.6 | 1.67 | 1.52 | 1.24 | -0.02 | -0.07 | 0.00 | 2.57 | 1.81 | 0.49 | -0.07 | -0.13 | 0.00 | 1.355 | 0.598 | 58.23 | 8.2 |
| 9.7 | 0.37 | 0.67 | 1.41 | 0.03 | 0.01 | -0.01 | 2.28 | 2.01 | 0.50 | -0.03 | -0.14 | 0.00 | 1.142 | 0.699 | 68.73 | 11.1 |
| 9.8 | 0.19 | 0.35 | 1.61 | 0.02 | 0.06 | -0.01 | 1.33 | 1.44 | 0.63 | -0.03 | -0.09 | -0.01 | 1.014 | 0.559 | 55.53 | 10.1 |
| 9.9 | 0.41 | 0.32 | 1.62 | 0.05 | 0.08 | 0.00 | 0.98 | 1.25 | 0.89 | 0.00 | 0.00 | -0.01 | 1.020 | 0.509 | 51.04 | 8.4 |
| 10.0 | 0.57 | 0.20 | 1.54 | 0.01 | 0.01 | 0.00 | 0.75 | 0.88 | 0.97 | 0.03 | 0.06 | -0.01 | 0.982 | 0.441 | 44.70 | 7.3 |
| 10.1 | 0.75 | 0.42 | 1.59 | 0.00 | -0.04 | 0.00 | 0.62 | 0.54 | 1.11 | 0.01 | 0.03 | 0.00 | 1.028 | 0.368 | 37.71 | 4.8 |
| 10.2 | 0.96 | 0.71 | 1.51 | -0.01 | -0.07 | 0.00 | 0.55 | 0.48 | 1.43 | 0.01 | 0.02 | 0.00 | 1.094 | 0.375 | 38.76 | 3.7 |
| 10.3 | 1.11 | 0.83 | 1.04 | -0.01 | -0.07 | 0.00 | 0.66 | 0.61 | 1.69 | 0.00 | -0.03 | 0.01 | 1.095 | 0.450 | 46.99 | 4.8 |
| 10.4 | 1.07 | 0.73 | 0.48 | 0.00 | -0.06 | -0.01 | 0.74 | 0.59 | 1.40 | 0.00 | -0.02 | 0.00 | 0.988 | 0.461 | 48.60 | 5.6 |
| 10.5 | 1.08 | 0.81 | 0.39 | -0.01 | -0.06 | 0.00 | 0.68 | 0.43 | 0.88 | 0.01 | -0.07 | -0.01 | 0.940 | 0.352 | 37.46 | 4.2 |
| 10.6 | 1.14 | 0.96 | 0.59 | -0.02 | 0.01 | 0.00 | 0.66 | 0.43 | 0.60 | 0.00 | -0.06 | 0.00 | 0.989 | 0.284 | 30.54 | 2.5 |
| 10.7 | 1.23 | 1.01 | 0.73 | -0.01 | 0.01 | 0.01 | 0.70 | 0.47 | 0.53 | -0.01 | -0.01 | 0.00 | 1.031 | 0.273 | 29.60 | 2.1 |
| 10.8 | 1.23 | 1.01 | 0.80 | 0.00 | -0.02 | 0.00 | 0.87 | 0.46 | 0.43 | -0.01 | 0.00 | 0.01 | 1.045 | 0.280 | 30.68 | 2.1 |
| 10.9 | 1.00 | 1.08 | 0.93 | 0.01 | -0.01 | 0.00 | 0.89 | 0.40 | 0.35 | -0.01 | -0.04 | 0.01 | 1.036 | 0.263 | 29.01 | 1.9 |
| 11.0 | 0.95 | 1.21 | 1.05 | 0.00 | 0.02 | -0.01 | 0.70 | 0.45 | 0.35 | 0.00 | 0.00 | 0.01 | 1.061 | 0.235 | 26.16 | 1.5 |
| 11.1 | 1.01 | 1.23 | 1.14 | -0.01 | -0.01 | 0.00 | 0.63 | 0.57 | 0.35 | -0.01 | 0.04 | 0.00 | 1.087 | 0.238 | 26.78 | 1.6 |
| 11.2 | 1.02 | 1.12 | 1.21 | 0.01 | -0.04 | 0.00 | 0.61 | 0.63 | 0.40 | -0.02 | 0.03 | 0.01 | 1.086 | 0.251 | 28.53 | 1.7 |
| 11.3 | 1.03 | 1.04 | 1.20 | 0.02 | -0.05 | -0.01 | 0.56 | 0.52 | 0.42 | -0.01 | 0.02 | 0.00 | 1.070 | 0.234 | 26.79 | 1.4 |
| 11.4 | 1.05 | 1.08 | 1.25 | 0.01 | -0.06 | 0.00 | 0.50 | 0.41 | 0.38 | 0.01 | 0.02 | 0.00 | 1.082 | 0.199 | 23.03 | 1.1 |
| 11.5 | 1.10 | 1.20 | 1.33 | -0.01 | -0.09 | -0.01 | 0.45 | 0.38 | 0.43 | 0.00 | 0.00 | 0.00 | 1.116 | 0.188 | 21.93 | 1.1 |
| 11.6 | 1.16 | 1.25 | 1.31 | 0.00 | -0.09 | -0.01 | 0.39 | 0.42 | 0.49 | -0.01 | -0.04 | -0.02 | 1.130 | 0.193 | 22.64 | 1.2 |
| 11.7 | 1.25 | 1.27 | 1.32 | 0.01 | -0.05 | 0.01 | 0.40 | 0.44 | 0.46 | -0.01 | -0.08 | 0.00 | 1.147 | 0.188 | 22.28 | 1.2 |
| 11.8 | 1.28 | 1.28 | 1.37 | 0.01 | 0.01 | 0.00 | 0.42 | 0.44 | 0.49 | 0.01 | -0.05 | 0.01 | 1.162 | 0.194 | 23.22 | 1.4 |
| 11.9 | 1.32 | 1.33 | 1.35 | 0.00 | -0.02 | 0.00 | 0.43 | 0.43 | 0.52 | 0.00 | 0.00 | 0.00 | 1.172 | 0.197 | 23.73 | 1.4 |
| 12.0 | 1.36 | 1.37 | 1.36 | 0.01 | -0.06 | 0.00 | 0.45 | 0.47 | 0.52 | 0.00 | -0.03 | 0.00 | 1.186 | 0.203 | 24.70 | 1.6 |
| 12.1 | 1.36 | 1.37 | 1.33 | 0.01 | -0.03 | 0.00 | 0.47 | 0.51 | 0.55 | 0.00 | -0.06 | 0.00 | 1.183 | 0.215 | 26.39 | 1.7 |
| 12.2 | 1.41 | 1.38 | 1.34 | 0.01 | 0.00 | 0.00 | 0.47 | 0.52 | 0.47 | 0.00 | -0.02 | 0.00 | 1.191 | 0.205 | 25.29 | 1.6 |
| 12.3 | 1.41 | 1.37 | 1.39 | 0.00 | -0.03 | -0.01 | 0.56 | 0.57 | 0.49 | 0.01 | -0.02 | 0.00 | 1.200 | 0.225 | 28.08 | 1.9 |
| 12.4 | 1.35 | 1.31 | 1.39 | 0.00 | -0.02 | 0.00 | 0.53 | 0.55 | 0.50 | 0.00 | -0.03 | -0.01 | 1.183 | 0.223 | 28.04 | 1.7 |
| 12.5 | 1.37 | 1.32 | 1.42 | 0.01 | -0.02 | 0.01 | 0.50 | 0.50 | 0.51 | 0.00 | -0.01 | 0.00 | 1.190 | 0.211 | 26.71 | 1.7 |
| 12.6 | 1.39 | 1.37 | 1.43 | 0.01 | -0.04 | 0.00 | 0.49 | 0.49 | 0.52 | 0.01 | -0.03 | 0.01 | 1.200 | 0.209 | 26.75 | 1.7 |
| 12.7 | 1.39 | 1.38 | 1.44 | -0.01 | -0.02 | 0.00 | 0.49 | 0.51 | 0.54 | 0.01 | -0.06 | 0.00 | 1.205 | 0.213 | 27.44 | 1.8 |
| 12.8 | 1.41 | 1.39 | 1.44 | -0.01 | 0.02 | -0.01 | 0.45 | 0.51 | 0.55 | -0.01 | -0.04 | 0.00 | 1.208 | 0.208 | 26.97 | 1.8 |
| 12.9 | 1.48 | 1.43 | 1.45 | 0.01 | 0.01 | 0.00 | 0.45 | 0.50 | 0.56 | 0.00 | -0.01 | -0.01 | 1.222 | 0.206 | 26.93 | 1.8 |
| 13.0 | 1.52 | 1.45 | 1.45 | 0.00 | -0.01 | 0.02 | 0.48 | 0.55 | 0.57 | 0.01 | -0.02 | 0.00 | 1.232 | 0.217 | 28.55 | 2.0 |
| 13.1 | 1.55 | 1.43 | 1.44 | 0.00 | 0.01 | 0.01 | 0.53 | 0.55 | 0.57 | 0.00 | -0.02 | 0.02 | 1.234 | 0.222 | 29.51 | 2.1 |
| 13.5 | 1.52 | 1.42 | 1.46 | 0.01 | -0.06 | 0.00 | 0.56 | 0.56 | 0.58 | -0.01 | 0.02 | 0.00 | 1.233 | 0.230 | 31.41 | 2.1 |
| 14.0 | 1.48 | 1.54 | 1.48 | -0.01 | -0.05 | 0.01 | 0.59 | 0.54 | 0.61 | 0.00 | -0.02 | 0.01 | 1.247 | 0.233 | 33.11 | 2.3 |
| 14.5 | 1.54 | 1.60 | 1.53 | 0.00 | -0.03 | 0.00 | 0.61 | 0.59 | 0.63 | 0.01 | 0.00 | 0.00 | 1.269 | 0.240 | 35.28 | 2.5 |
| 15.0 | 1.61 | 1.62 | 1.54 | 0.01 | 0.02 | -0.01 | 0.69 | 0.75 | 0.71 | 0.00 | -0.02 | 0.00 | 1.292 | 0.277 | 42.16 | 3.0 |
| 15.5 | 1.64 | 1.51 | 1.55 | 0.00 | -0.01 | -0.02 | 0.76 | 0.76 | 0.78 | 0.00 | -0.02 | 0.00 | 1.288 | 0.298 | 46.75 | 3.2 |
| 16.0 | 1.55 | 1.54 | 1.46 | -0.01 | -0.01 | 0.00 | 0.86 | 0.84 | 0.85 | 0.00 | 0.03 | 0.01 | 1.276 | 0.334 | 54.20 | 3.6 |
| 16.5 | 1.46 | 1.43 | 1.38 | 0.02 | -0.07 | -0.01 | 0.93 | 0.87 | 0.85 | 0.00 | -0.03 | -0.01 | 1.245 | 0.355 | 59.32 | 3.6 |
| 17.0 | 1.43 | 1.37 | 1.36 | 0.00 | -0.01 | 0.00 | 0.91 | 0.90 | 0.83 | -0.01 | -0.03 | -0.01 | 1.230 | 0.358 | 61.71 | 3.6 |
| 17.5 | 1.35 | 1.31 | 1.39 | 0.00 | -0.02 | -0.01 | 0.90 | 0.84 | 0.80 | 0.01 | -0.01 | -0.01 | 1.214 | 0.349 | 61.93 | 3.3 |
| 18.0 | 1.33 | 1.34 | 1.39 | 0.00 | -0.01 | 0.00 | 0.88 | 0.82 | 0.83 | 0.00 | -0.05 | 0.00 | 1.214 | 0.348 | 63.45 | 3.3 |
| 18.5 | 1.36 | 1.41 | 1.46 | 0.00 | -0.02 | 0.00 | 0.88 | 0.82 | 0.85 | -0.01 | -0.02 | 0.00 | 1.235 | 0.344 | 64.47 | 3.4 |
| 19.0 | 1.43 | 1.49 | 1.41 | 0.02 | -0.01 | 0.00 | 0.93 | 0.91 | 0.93 | -0.01 | -0.05 | 0.01 | 1.255 | 0.368 | 70.88 | 3.8 |
| 19.5 | 1.40 | 1.45 | 1.38 | 0.00 | 0.02 | -0.02 | 0.97 | 1.03 | 1.03 | -0.01 | -0.03 | -0.01 | 1.254 | 0.404 | 79.78 | 4.3 |
| 20.0 | 1.36 | 1.35 | 1.36 | -0.01 | 0.01 | 0.00 | 1.08 | 1.08 | 1.01 | -0.02 | -0.02 | -0.01 | 1.240 | 0.427 | 86.50 | 4.6 |
| 20.5 | 1.28 | 1.30 | 1.33 | 0.00 | 0.03 | 0.02 | 1.16 | 1.20 | 1.12 | 0.01 | -0.05 | 0.02 | 1.234 | 0.469 | 97.45 | 5.3 |
| 21.0 | 1.21 | 1.17 | 1.21 | 0.00 | 0.05 | 0.01 | 1.14 | 1.22 | 1.16 | 0.00 | -0.02 | 0.01 | 1.198 | 0.489 | 104.15 | 5.5 |
| 21.5 | 1.12 | 1.02 | 1.06 | -0.01 | 0.04 | -0.02 | 1.23 | 1.19 | 1.20 | 0.00 | 0.00 | 0.00 | 1.157 | 0.521 | 113.50 | 6.0 |
| 22.0 | 1.01 | 0.99 | 1.00 | 0.00 | 0.04 | 0.01 | 1.25 | 1.18 | 1.14 | 0.01 | 0.00 | -0.02 | 1.131 | 0.527 | 117.44 | 6.1 |
| 22.5 | 0.85 | 0.84 | 0.90 | 0.00 | 0.01 | 0.00 | 1.26 | 1.17 | 1.14 | -0.01 | 0.04 | 0.01 | 1.080 | 0.551 | 125.55 | 6.7 |
| 23.0 | 0.73 | 0.77 | 0.86 | -0.01 | 0.01 | -0.01 | 1.15 | 1.10 | 1.14 | 0.00 | 0.01 | 0.00 | 1.040 | 0.543 | 126.52 | 6.7 |
| 23.5 | 0.64 | 0.68 | 0.74 | 0.01 | -0.01 | -0.01 | 1.08 | 1.01 | 1.11 | 0.00 | 0.03 | -0.02 | 0.989 | 0.540 | 128.58 | 6.9 |
| 24.0 | 0.64 | 0.75 | 0.71 | 0.02 | -0.01 | 0.01 | 0.97 | 0.96 | 0.99 | 0.00 | 0.02 | -0.02 | 0.975 | 0.500 | 121.67 | 6.1 |
| 24.5 | 0.59 | 0.74 | 0.68 | -0.01 | -0.01 | 0.01 | 0.91 | 0.97 | 0.97 | -0.01 | -0.02 | 0.01 | 0.957 | 0.496 | 123.13 | 6.1 |
| 25.0 | 0.65 | 0.66 | 0.63 | 0.01 | -0.01 | 0.00 | 0.81 | 0.93 | 0.92 | 0.00 | 0.01 | 0.01 | 0.934 | 0.476 | 120.72 | 5.8 |

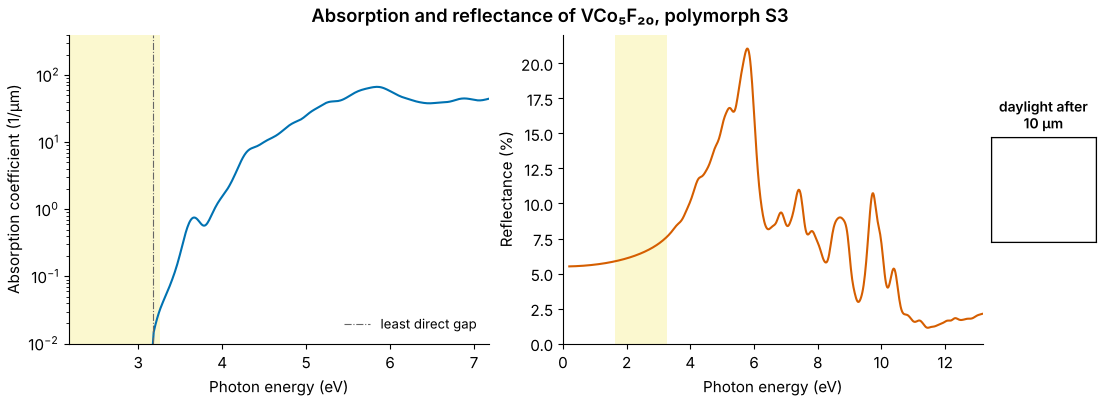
The absorption coefficient of the mean permittivity (left), and the reflectance face on as a mean over polarisations, smoothed by 0.05 eV (middle), moved up by 0.99 eV to HSE06's gap. Yellow marks the visible range. The square is the colour of daylight after 10 µm of the crystal, with no loss to reflection.

Daylight that has passed 10 µm of the crystal has the CIELAB coordinates L* 100, a* 0, b* 0, which is colourless. With no shift it has L* 91, a* -1, b* 116, which is yellow. Daylight and the eye are the CIE's standards, D65 and the observer of 1931. Excitons, which are left out, absorb below the gap, and so could colour it.

These are the most prominent peaks of the mean ε₂ between bands below 13 eV, after smoothing by 0.1 eV. The shares are those of the transitions within 0.25 eV of each, by the shells on which they start and end.

| Energy (eV) | ε₂ | Largest shares |
| --- | --- | --- |
| 5.68 | 3.75 | F p → Co d 38%, F p → V d 34% and F p → F p 16% |
| 8.64 | 1.51 | F p → V d 33%, F p → Co d 30% and F p → F p 17% |
| 9.66 | 1.46 | F p → V d 46%, F p → F p 18% and F p → Co d 13% |

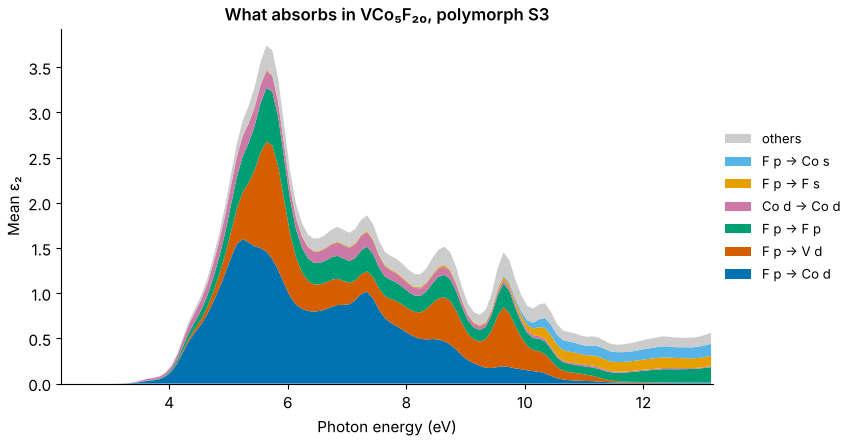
The mean ε₂, moved up by 0.99 eV to HSE06's gap, smoothed by 0.1 eV and split by the shells on which its transitions start and end. The shares are those at the coarser mesh's points, by the states' weights in the atoms' spheres.

#### Energy loss and films

A fast electron loses energy in proportion to −Im(1/ε), which peaks at a plasmon, where ε₁ passes through zero. A peak at which ε₁ stays far from zero comes from transitions between bands, and the main plasmon can lie above the range shown. Local fields, which are left out, move such peaks, and transitions above 30 eV count here only by their static part. The curve is highest near the end of its range, and isn't reliable there, since local fields can damp such a rise strongly and the calculated bands are running out.

A free-standing film of thickness d passes the share |(1 − r²) e^(iδ) / (1 − r² e^(2iδ))|² of the light, with r = (√ε − 1)/(√ε + 1) and δ = 2π √ε d/λ. The table gives it in %, for the mean permittivity.

| Wavelength (nm) | 50 nm | 200 nm | 1000 nm |
| --- | --- | --- | --- |
| 193 | 15.3 | 0.0 | 0.0 |
| 248 | 23.5 | 0.5 | 0.0 |
| 355 | 71.3 | 94.9 | 73.3 |
| 405 | 75.8 | 82.9 | 75.7 |
| 486 | 80.9 | 79.1 | 99.1 |
| 589 | 85.7 | 95.9 | 81.2 |
| 656 | 87.9 | 100.0 | 99.8 |
| 1064 | 94.8 | 81.6 | 99.2 |
| 1550 | 97.5 | 81.0 | 98.1 |
| 2500 | 99.0 | 88.4 | 86.5 |

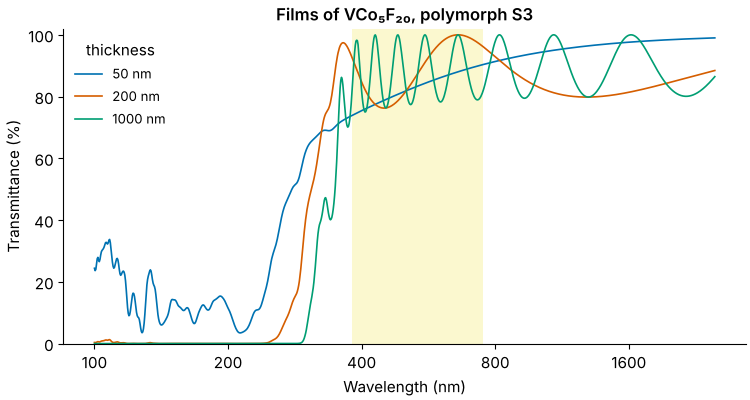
The transmittance of free-standing films of fine grains, with their interference fringes, moved up by 0.99 eV to HSE06's gap. Yellow marks the visible range.

#### Refractive index

Under the gap the principal indices are the roots of the tensor's eigenvalues, and the birefringence is the greatest less the least. The lattice's part, which lowers the index in the infrared, is left out.

| Wavelength (nm) | Least | Middle | Greatest | Mean | Birefringence |
| --- | --- | --- | --- | --- | --- |
| 405 | 1.681 | 1.761 | 1.762 | 1.735 | 0.080 |
| 486 | 1.642 | 1.708 | 1.712 | 1.687 | 0.070 |
| 589 | 1.618 | 1.678 | 1.683 | 1.660 | 0.064 |
| 656 | 1.610 | 1.667 | 1.672 | 1.649 | 0.062 |
| 1064 | 1.589 | 1.641 | 1.647 | 1.626 | 0.058 |
| 1550 | 1.583 | 1.634 | 1.640 | 1.619 | 0.056 |
| 2500 | 1.580 | 1.630 | 1.636 | 1.615 | 0.055 |
| 5000 | 1.579 | 1.628 | 1.634 | 1.613 | 0.055 |

The Abbe number is (n₅₈₉ − 1)/(n₄₈₆ − n₆₅₆) = 0.6597/0.03764 = 18. Infrared phonons and excitons, which are missing, would both lower it.

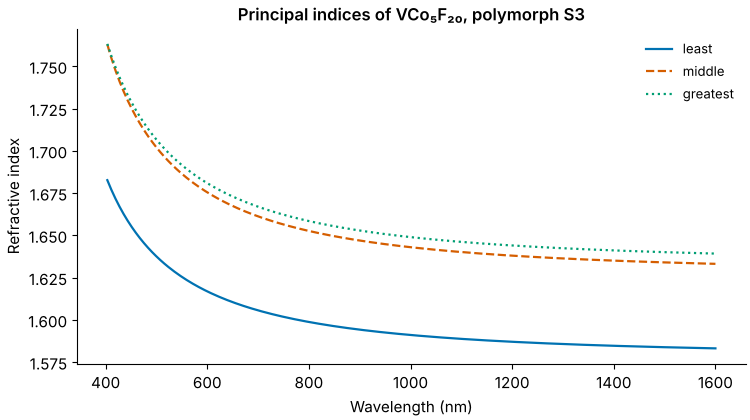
The three principal refractive indices where the crystal doesn't absorb by direct transitions, moved up by 0.99 eV to HSE06's gap. The lattice's part is left out.

Up to 2.38 eV the mean permittivity fits Sellmeier's form n² = 1.7045 + 0.8975 λ²/(λ² − 0.05063), with λ in µm, and misses by 4.0e-05 as a root mean square. From it come the group index, n − λ dn/dλ, and the dispersion of the group velocity, λ³/(2πc²) d²n/dλ². The lattice's part, which turns the dispersion negative in the infrared, is left out.

| Wavelength (nm) | Index | Group index | Dispersion (fs²/mm) |
| --- | --- | --- | --- |
| 589 | 1.660 | 1.768 | 408 |
| 656 | 1.650 | 1.732 | 333 |
| 1064 | 1.626 | 1.653 | 162 |
| 1550 | 1.619 | 1.631 | 103 |
| 2500 | 1.615 | 1.620 | 61 |

#### As a solar absorber

A film of thickness d with a mirror behind it absorbs the share 1 − exp(−2αd) of each energy in the standard spectrum AM1.5G (ASTM G173, 1000 W/m²), which gives its short-circuit current J. Its dark current is taken as the emission of a perfect absorber with its gap of 3.1337 eV, without spin–orbit coupling, at 300 K: J₀ = 2πq (kT)³ (x² + 2x + 2) exp(−x)/(h³c²) = 9.28e-47 mA/cm², with q the electron's charge and x the gap over kT. So a weak edge lowers the current, and isn't allowed to raise the open-circuit voltage, V = kT ln(J/J₀ + 1)/q. The efficiency is the greatest power on the diode's curve, J × V × the fill factor, over the sunlight's. All the sunlight above the gap would give 1.2 mA/cm² and 3.2%, which is Shockley and Queisser's limit. Defects, reflection and transport are left out.

| Thickness (nm) | J (mA/cm²) | Share of the light above the gap (%) | V (V) | Fill factor | Efficiency (%) |
| --- | --- | --- | --- | --- | --- |
| 50 | 0.03 | 2 | 2.650 | 0.946 | 0.1 |
| 100 | 0.06 | 5 | 2.667 | 0.946 | 0.2 |
| 200 | 0.11 | 9 | 2.684 | 0.946 | 0.3 |
| 500 | 0.24 | 19 | 2.703 | 0.946 | 0.6 |
| 1000 | 0.38 | 31 | 2.715 | 0.947 | 1.0 |
| 2000 | 0.53 | 43 | 2.724 | 0.947 | 1.4 |
| 5000 | 0.72 | 59 | 2.732 | 0.947 | 1.9 |

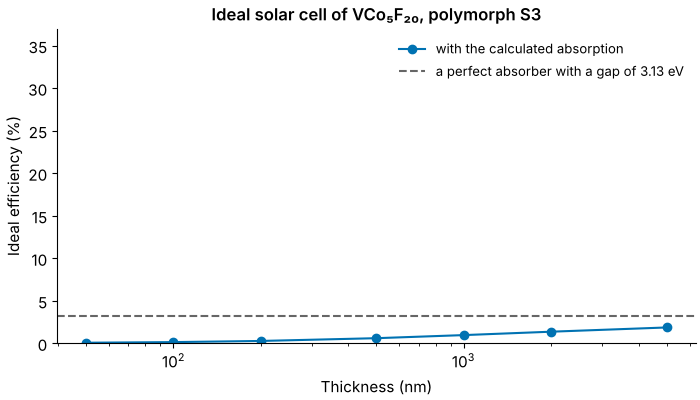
An ideal solar cell's efficiency against the film's thickness, with two passes of the light and a perfect absorber's dark current.

#### Error bars

Each value was found again from the coarser mesh's spectrum, and with the gap raised by its own error bar. Its error bar is the root of the sum of the two changes' squares. That covers the sampling of the Brillouin zone alone. The last column has each value with r²SCAN+rVV10+U's own gap, and so shows how much it hangs on the functional. Neither covers excitons, local fields or the lattice's motion.

|  | Finer mesh | Coarser mesh | Gap raised by its error bar | ± | With no shift |
| --- | --- | --- | --- | --- | --- |
| Mean electronic permittivity after the shift | 2.602 | 2.598 | 2.601 | 0.004 | 2.828 |
| Least principal permittivity | 2.491 | 2.475 | 2.490 | 0.016 | 2.688 |
| Greatest principal permittivity | 2.667 | 2.674 | 2.666 | 0.007 | 2.909 |
| Mean index at 589 nm | 1.6597 | 1.6580 | 1.6591 | 0.0017 | – |
| Birefringence at 589 nm without local fields | 0.0644 | 0.0730 | 0.0643 | 0.0085 | – |
| Abbe number | 17.5 | 17.6 | 17.6 | 0.1 | – |
| Energy at which absorption first reaches 1 per µm (eV) | 3.906 | 3.925 | 3.913 | 0.020 | 2.976 |
| Absorption 0.5 eV above the least direct gap (1/µm) | 0.75 | 0.77 | 0.76 | 0.02 | 0.54 |
| Absorption 1 eV above the least direct gap (1/µm) | 3.79 | 3.96 | 3.79 | 0.17 | 2.85 |
| Ideal solar efficiency of a 500 nm film (%) | 0.61 | 0.59 | 0.60 | 0.03 | 5.81 |
| Ideal solar efficiency of a 2 µm film (%) | 1.37 | 1.33 | 1.35 | 0.05 | 10.21 |
| Solar limit of a perfect absorber with the same gap (%) | 3.21 | 3.21 | 3.17 | 0.04 | 19.74 |
| Reflectance at 589 nm (%) | 6.15 | 6.13 | 6.15 | 0.02 | 7.75 |

The error bar of HSE06's gaps is the 0.0068 eV between its two meshes, and covers the mesh alone.

#### Limits

The band edges were sought only at the meshes' points, so the gaps are upper limits, which the error bars don't cover.

The shift rests on HSE06. Another hybrid can give another gap, which the error bars don't cover.

Local fields differ between the axes, so they can change the birefringence by far more than its error bar here. A self-consistent response to a field includes them, and this spectrum doesn't.

Gaussians at a few k-points give the absorption just above the edge as separate bumps, and what they spill under the least direct gap is cut from ε₂ but kept in ε₁. So the onset and any thin film's efficiency are rough.

Transitions within an open shell (d–d or f–f), which are weak but can set a crystal's colour, aren't described by independent electrons. Nor are the multiplets and the pull of a hole left in such a shell, so an edge that starts on one is rough.

HSE06's gap may not have fully settled, since a run with more cycles gives a slightly different one. The error bars don't cover that.



Not in the ±: the run with spin–orbit coupling ended with another net spin moment than the run without it (2.1 μB against 0.0), so the gap's change includes a change of the spins, and is unreliable. An unfinished try that kept the spins lay well below it and hardly changed the gap, so the gap with the coupling is probably close to HSE06's own.

Further known sources of error: the limited number of empty bands; the electrons' incomplete convergence.

## Carrier masses of VCo5F20 (S3)

The bands are VASP's, in r²SCAN, with a Hubbard U where the polymorph has one.

The values are those of state S3, which stands for the polymorph.

### The bands

The cell, in Å, is the one relaxed in r²SCAN+rVV10, with 52 atoms. Tensors below are in its Cartesian frame, directions in square brackets are the nearest short multiples of its vectors, within 8°, and k-points are fractions of its reciprocal vectors.

```
    5.2930     0.0005     0.0024
    0.0001     9.5548    -0.0024
   -0.0665    -2.4719    13.4831
```

The density was found in r²SCAN+U without spin–orbit coupling, in VASP, with plane waves to 500 eV on a 5×3×2 mesh. rVV10, which serves the forces, is left out. The last run stopped on the change in energy, with the density's residual still at 0.027. U − J is 3.3 eV on Co d, as fixed by matching HSE06's moment in this compound. In the run that relaxed it, with no Hubbard term, the cell was a metal. The moments were started parallel, which needn't be the lowest order, with a net 40 μB, and the cell ended with 40.0. That state is kept at every temperature. That parts the two spins' edges by 34 meV for holes and 1094 meV for electrons. Once heat disorders the moments both spins would count alike, which can double a band's effective density of states and add up to (k/e) ln 2 to the size of its Seebeck coefficient.

VASP printed these iterations, with the energy, its change and the residuals:

```
       N       E                     dE             d eps       ncg     rms          rms(c)
DAV:   1     0.150986316609E+05    0.15099E+05   -0.18663E+05 29005   0.296E+03
DAV:   2     0.435131947537E+04   -0.10747E+05   -0.96711E+04 26640   0.124E+03
DAV:   3     0.628774043512E+03   -0.37225E+04   -0.34386E+04 35675   0.829E+02
DAV:   4    -0.330992624189E+03   -0.95977E+03   -0.81747E+03 38585   0.538E+02
DAV:   5    -0.604809022009E+03   -0.27382E+03   -0.25165E+03 38795   0.385E+02
DAV:   6    -0.673478038821E+03   -0.68669E+02   -0.65296E+02 39040   0.210E+02    0.748E+01
DAV:   7    -0.427653054819E+03    0.24582E+03   -0.51480E+02 36860   0.254E+02    0.498E+01
DAV:   8    -0.414162130347E+03    0.13491E+02   -0.13117E+02 38870   0.194E+02    0.517E+01
DAV:   9    -0.401881501430E+03    0.12281E+02   -0.42619E+01 38270   0.107E+02    0.380E+01
DAV:  10    -0.401175632209E+03    0.70587E+00   -0.21443E+01 36780   0.888E+01    0.316E+01
DAV:  11    -0.402309017253E+03   -0.11334E+01   -0.17014E+01 36960   0.618E+01    0.259E+01
DAV:  12    -0.402529261606E+03   -0.22024E+00   -0.82054E+00 36955   0.456E+01    0.175E+01
DAV:  13    -0.404951276834E+03   -0.24220E+01   -0.24436E+00 38000   0.274E+01    0.138E+01
DAV:  14    -0.406333631105E+03   -0.13824E+01   -0.33283E+00 36715   0.392E+01    0.672E+00
DAV:  15    -0.406930305629E+03   -0.59667E+00   -0.13580E+00 37830   0.166E+01    0.471E+00
DAV:  16    -0.407106509966E+03   -0.17620E+00   -0.33146E-01 38000   0.135E+01    0.276E+00
DAV:  17    -0.407073739487E+03    0.32770E-01   -0.16091E-01 37890   0.953E+00    0.191E+00
DAV:  18    -0.407090231670E+03   -0.16492E-01   -0.63493E-02 38900   0.573E+00    0.128E+00
DAV:  19    -0.407092002855E+03   -0.17712E-02   -0.30608E-02 38380   0.602E+00    0.666E-01
DAV:  20    -0.407094489049E+03   -0.24862E-02   -0.34242E-02 38760   0.357E+00    0.437E-01
DAV:  21    -0.407096783668E+03   -0.22946E-02   -0.10839E-02 36740   0.149E+00    0.358E-01
DAV:  22    -0.407099763671E+03   -0.29800E-02   -0.43809E-03 33360   0.172E+00    0.260E-01
DAV:  23    -0.407101215707E+03   -0.14520E-02   -0.55220E-03 37010   0.110E+00    0.221E-01
DAV:  24    -0.407102289564E+03   -0.10739E-02   -0.83768E-04 23660   0.892E-01    0.187E-01
DAV:  25    -0.407103892476E+03   -0.16029E-02   -0.69714E-04 21220   0.116E+00    0.163E-01
DAV:  26    -0.407105483023E+03   -0.15905E-02   -0.18906E-03 26040   0.113E+00    0.151E-01
DAV:  27    -0.407107068912E+03   -0.15859E-02   -0.24347E-03 26030   0.101E+00    0.142E-01
DAV:  28    -0.407108763225E+03   -0.16943E-02   -0.34152E-03 28000   0.107E+00    0.132E-01
DAV:  29    -0.407110234167E+03   -0.14709E-02   -0.26083E-03 24440   0.981E-01    0.124E-01
DAV:  30    -0.407111873477E+03   -0.16393E-02   -0.21984E-03 24650   0.164E+00    0.125E-01
DAV:  31    -0.407113318616E+03   -0.14451E-02   -0.32449E-03 26900   0.891E-01    0.106E-01
DAV:  32    -0.407114483817E+03   -0.11652E-02   -0.12096E-03 22440   0.998E-01    0.103E-01
DAV:  33    -0.407115588875E+03   -0.11051E-02   -0.16652E-03 23850   0.126E+00    0.107E-01
DAV:  34    -0.407116945467E+03   -0.13566E-02   -0.50999E-03 26000   0.669E-01    0.909E-02
DAV:  35    -0.407117546520E+03   -0.60105E-03   -0.97569E-04 18690   0.469E-01    0.860E-02
DAV:  36    -0.407118336023E+03   -0.78950E-03   -0.70007E-04 19950   0.883E-01    0.849E-02
DAV:  37    -0.407119382925E+03   -0.10469E-02   -0.32835E-03 25420   0.172E+00    0.992E-02
DAV:  38    -0.407120410000E+03   -0.10271E-02   -0.37458E-03 30500   0.280E-01    0.737E-02
DAV:  39    -0.407120247462E+03    0.16254E-03   -0.13128E-04 14400   0.213E-01    0.718E-02
DAV:  40    -0.407120219835E+03    0.27626E-04   -0.89801E-05 12720   0.111E-01    0.724E-02
DAV:  41    -0.407120251740E+03   -0.31905E-04   -0.44291E-05 12970   0.172E-01    0.704E-02
DAV:  42    -0.407117450950E+03    0.28008E-02   -0.24544E-03 25030   0.196E+00    0.166E-01
DAV:  43    -0.407116480918E+03    0.97003E-03   -0.20125E-03 23900   0.118E+00    0.173E-01
DAV:  44    -0.407116770778E+03   -0.28986E-03   -0.20405E-03 21730   0.386E-01    0.209E-01
DAV:  45    -0.407116392626E+03    0.37815E-03   -0.23554E-04 16500   0.351E-01    0.222E-01
DAV:  46    -0.407115069678E+03    0.13229E-02   -0.62571E-04 18990   0.795E-01    0.252E-01
DAV:  47    -0.407114293380E+03    0.77630E-03   -0.11819E-03 21760   0.620E-01    0.271E-01
DAV:  48    -0.407114476505E+03   -0.18313E-03   -0.18585E-03 21410   0.186E-01    0.270E-01
DAV:  49    -0.407114543189E+03   -0.66684E-04   -0.11511E-04 13950   0.133E-01    0.271E-01
DAV:  50    -0.407114542388E+03    0.80121E-06   -0.48245E-05 11760   0.809E-02
   1 F= -.40711454E+03 E0= -.40711454E+03  d E =-.296261E-74  mag=    40.0002
```

Transport needs the bands' slopes within a few kT of each edge, which a uniform mesh smooths over where a valley is narrow. So the levels were found on an 8×6×4 mesh. No band bends sharply enough near an edge to need a finer spacing there. The mesh has 100 distinct k-points. 42 valence and 22 conduction levels come within 1.2 eV of the edges, and BoltzTraP2 fitted each by a Fourier series that reaches 104 Å in real space. The density, the levels and the fit took 16346 s on 60 CPUs (AMD EPYC).

These are the levels in eV that VASP returned at those k-points, beginning with the nearest to either edge. V1 is the highest valence level and C1 the lowest conduction level.

| k | V3 | V2 | V1 | C1 | C2 | C3 |
| --- | --- | --- | --- | --- | --- | --- |
| (0, 0.5, 0) | −1.7265 | −1.6351 | −1.5671 | 0.1197 | 0.1633 | 0.3208 |
| (0, 0, 0) | −1.7015 | −1.6340 | −1.6164 | −0.0075 | 0.1082 | 0.4468 |
| (0, 0, 0.25) | −1.7015 | −1.6339 | −1.6163 | −0.0075 | 0.1082 | 0.4469 |
| (0, 0, 0.5) | −1.7014 | −1.6338 | −1.6163 | −0.0075 | 0.1082 | 0.4470 |
| (0, 0.5, 0.25) | −1.7266 | −1.6351 | −1.5673 | 0.1197 | 0.1633 | 0.3208 |
| (0, 0.5, 0.5) | −1.7265 | −1.6351 | −1.5675 | 0.1197 | 0.1633 | 0.3208 |
| (0, 0.333, 0) | −1.7180 | −1.6299 | −1.5818 | 0.0602 | 0.2261 | 0.2510 |
| (0, 0.333, 0.25) | −1.7179 | −1.6299 | −1.5818 | 0.0603 | 0.2261 | 0.2510 |
| (0, 0.333, 0.5) | −1.7180 | −1.6299 | −1.5819 | 0.0603 | 0.2262 | 0.2510 |
| (0, 0.333, −0.25) | −1.7182 | −1.6299 | −1.5820 | 0.0602 | 0.2261 | 0.2510 |
| (0.125, 0.5, 0.25) | −1.7647 | −1.6265 | −1.5832 | 0.1564 | 0.1980 | 0.3315 |
| (0.125, 0.5, 0) | −1.7648 | −1.6264 | −1.5833 | 0.1564 | 0.1981 | 0.3316 |
| (0.125, 0.5, 0.5) | −1.7644 | −1.6264 | −1.5839 | 0.1564 | 0.1980 | 0.3315 |
| (0.125, 0.5, −0.25) | −1.7645 | −1.6264 | −1.5840 | 0.1564 | 0.1981 | 0.3316 |
| (0, 0.167, 0.25) | −1.7044 | −1.6206 | −1.6152 | 0.0100 | 0.1423 | 0.3514 |
| (0, 0.167, 0) | −1.7044 | −1.6206 | −1.6152 | 0.0101 | 0.1424 | 0.3514 |
| (0, 0.167, 0.5) | −1.7044 | −1.6206 | −1.6151 | 0.0101 | 0.1424 | 0.3514 |
| (0, 0.167, −0.25) | −1.7045 | −1.6206 | −1.6152 | 0.0101 | 0.1424 | 0.3514 |
| (0.125, −0.333, 0) | −1.7612 | −1.6220 | −1.5969 | 0.1056 | 0.2575 | 0.2785 |
| (0.125, −0.333, 0.25) | −1.7613 | −1.6220 | −1.5969 | 0.1056 | 0.2575 | 0.2785 |
| (0.125, −0.333, 0.5) | −1.7610 | −1.6219 | −1.5972 | 0.1056 | 0.2576 | 0.2784 |
| (0.125, −0.333, −0.25) | −1.7611 | −1.6219 | −1.5972 | 0.1055 | 0.2575 | 0.2784 |
| (0.125, 0.333, 0.25) | −1.7605 | −1.6218 | −1.5974 | 0.1055 | 0.2540 | 0.2820 |
| (0.125, 0.333, 0) | −1.7609 | −1.6218 | −1.5977 | 0.1055 | 0.2540 | 0.2820 |
| (0.125, 0.333, 0.5) | −1.7606 | −1.6218 | −1.5980 | 0.1055 | 0.2541 | 0.2820 |
| (0.125, 0.333, −0.25) | −1.7610 | −1.6218 | −1.5983 | 0.1054 | 0.2540 | 0.2820 |
| (0.25, 0, 0) | −1.7485 | −1.6740 | −1.6008 | 0.1766 | 0.3454 | 0.3869 |
| (0.25, 0, 0.5) | −1.7493 | −1.6731 | −1.6008 | 0.1765 | 0.3453 | 0.3870 |
| (0.25, 0, −0.25) | −1.7490 | −1.6734 | −1.6008 | 0.1765 | 0.3453 | 0.3869 |
| (0.25, 0, 0.25) | −1.7491 | −1.6738 | −1.6009 | 0.1765 | 0.3453 | 0.3869 |
| (0.25, 0.167, −0.25) | −1.7606 | −1.6599 | −1.6032 | 0.1863 | 0.3309 | 0.3800 |
| (0.25, 0.167, 0) | −1.7598 | −1.6596 | −1.6033 | 0.1863 | 0.3309 | 0.3799 |
| (0.25, 0.167, 0.25) | −1.7593 | −1.6592 | −1.6034 | 0.1863 | 0.3309 | 0.3799 |
| (0.25, 0.167, 0.5) | −1.7601 | −1.6594 | −1.6034 | 0.1863 | 0.3308 | 0.3800 |
| (0.25, −0.167, 0.5) | −1.7621 | −1.6565 | −1.6035 | 0.1871 | 0.3363 | 0.3741 |
| (0.25, −0.167, −0.25) | −1.7622 | −1.6564 | −1.6035 | 0.1871 | 0.3363 | 0.3740 |
| (0.25, −0.167, 0) | −1.7616 | −1.6567 | −1.6036 | 0.1871 | 0.3363 | 0.3740 |
| (0.25, −0.167, 0.25) | −1.7618 | −1.6571 | −1.6036 | 0.1871 | 0.3362 | 0.3740 |
| (0.25, 0.333, −0.25) | −1.7798 | −1.6351 | −1.6086 | 0.2134 | 0.2995 | 0.3811 |
| (0.25, 0.333, 0) | −1.7775 | −1.6338 | −1.6087 | 0.2135 | 0.2995 | 0.3811 |
| (0.25, 0.333, 0.25) | −1.7763 | −1.6335 | −1.6087 | 0.2135 | 0.2995 | 0.3811 |
| (0.25, 0.333, 0.5) | −1.7783 | −1.6346 | −1.6087 | 0.2134 | 0.2995 | 0.3811 |
| (0.25, −0.333, 0.5) | −1.7801 | −1.6325 | −1.6088 | 0.2148 | 0.3008 | 0.3791 |
| (0.25, −0.333, −0.25) | −1.7803 | −1.6321 | −1.6088 | 0.2148 | 0.3008 | 0.3792 |
| (0.25, −0.333, 0) | −1.7789 | −1.6317 | −1.6090 | 0.2148 | 0.3008 | 0.3792 |
| (0.25, −0.333, 0.25) | −1.7785 | −1.6319 | −1.6090 | 0.2148 | 0.3007 | 0.3791 |
| (0.375, 0, −0.25) | −1.7268 | −1.7032 | −1.6096 | 0.3191 | 0.3351 | 0.3667 |
| (0.125, 0, 0) | −1.7800 | −1.6399 | −1.6097 | 0.0453 | 0.1807 | 0.4243 |
| (0.125, 0, 0.5) | −1.7802 | −1.6398 | −1.6097 | 0.0453 | 0.1807 | 0.4245 |
| (0.125, 0, −0.25) | −1.7799 | −1.6396 | −1.6097 | 0.0452 | 0.1806 | 0.4244 |
| (0.375, 0, 0) | −1.7270 | −1.7039 | −1.6097 | 0.3191 | 0.3352 | 0.3668 |
| (0.125, 0, 0.25) | −1.7804 | −1.6400 | −1.6098 | 0.0453 | 0.1806 | 0.4245 |
| (0.375, 0, 0.25) | −1.7277 | −1.7028 | −1.6098 | 0.3191 | 0.3352 | 0.3668 |
| (0.375, 0, 0.5) | −1.7276 | −1.7022 | −1.6098 | 0.3191 | 0.3351 | 0.3667 |
| (0.375, 0.167, −0.25) | −1.7253 | −1.6913 | −1.6101 | 0.3174 | 0.3361 | 0.3801 |
| (0.375, 0.167, 0) | −1.7256 | −1.6905 | −1.6103 | 0.3174 | 0.3360 | 0.3801 |
| (0.375, 0.167, 0.5) | −1.7252 | −1.6906 | −1.6103 | 0.3174 | 0.3361 | 0.3802 |
| (0.375, 0.167, 0.25) | −1.7254 | −1.6900 | −1.6104 | 0.3174 | 0.3360 | 0.3802 |
| (0.375, −0.167, 0.5) | −1.7248 | −1.6851 | −1.6105 | 0.3211 | 0.3390 | 0.3684 |
| (0.375, −0.167, −0.25) | −1.7250 | −1.6847 | −1.6105 | 0.3211 | 0.3391 | 0.3684 |
| (0.375, −0.167, 0) | −1.7252 | −1.6854 | −1.6106 | 0.3211 | 0.3390 | 0.3684 |
| (0.375, −0.167, 0.25) | −1.7250 | −1.6858 | −1.6107 | 0.3211 | 0.3390 | 0.3685 |
| (0.25, 0.5, 0.5) | −1.7870 | −1.6228 | −1.6116 | 0.2420 | 0.2698 | 0.3858 |
| (0.25, 0.5, −0.25) | −1.7879 | −1.6228 | −1.6116 | 0.2420 | 0.2699 | 0.3858 |
| (0.375, 0.333, −0.25) | −1.7176 | −1.6719 | −1.6116 | 0.3211 | 0.3349 | 0.4091 |
| (0.25, 0.5, 0) | −1.7851 | −1.6215 | −1.6117 | 0.2421 | 0.2699 | 0.3859 |
| (0.375, 0.333, 0.5) | −1.7174 | −1.6722 | −1.6117 | 0.3210 | 0.3348 | 0.4090 |
| (0.25, 0.5, 0.25) | −1.7842 | −1.6215 | −1.6118 | 0.2420 | 0.2699 | 0.3859 |
| (0.375, 0.333, 0) | −1.7179 | −1.6707 | −1.6119 | 0.3210 | 0.3347 | 0.4090 |
| (0.375, 0.333, 0.25) | −1.7177 | −1.6709 | −1.6119 | 0.3209 | 0.3348 | 0.4090 |
| (0.375, −0.333, −0.25) | −1.7173 | −1.6680 | −1.6119 | 0.3239 | 0.3375 | 0.3940 |
| (0.375, −0.333, 0.5) | −1.7171 | −1.6688 | −1.6120 | 0.3238 | 0.3374 | 0.3940 |
| (0.375, −0.333, 0) | −1.7176 | −1.6675 | −1.6121 | 0.3239 | 0.3374 | 0.3939 |
| (0.375, −0.333, 0.25) | −1.7172 | −1.6683 | −1.6121 | 0.3239 | 0.3374 | 0.3940 |
| (0.375, 0.5, 0.5) | −1.7134 | −1.6639 | −1.6126 | 0.3270 | 0.3319 | 0.4385 |
| (0.375, 0.5, −0.25) | −1.7136 | −1.6634 | −1.6127 | 0.3270 | 0.3319 | 0.4384 |
| (0.375, 0.5, 0) | −1.7139 | −1.6622 | −1.6129 | 0.3270 | 0.3318 | 0.4383 |
| (0.375, 0.5, 0.25) | −1.7137 | −1.6627 | −1.6129 | 0.3270 | 0.3319 | 0.4384 |
| (0.125, 0.167, 0) | −1.7616 | −1.6264 | −1.6134 | 0.0611 | 0.2039 | 0.3557 |
| (0.125, 0.167, 0.25) | −1.7615 | −1.6263 | −1.6135 | 0.0612 | 0.2039 | 0.3556 |
| (0.125, 0.167, 0.5) | −1.7619 | −1.6263 | −1.6135 | 0.0611 | 0.2039 | 0.3555 |
| (0.125, 0.167, −0.25) | −1.7619 | −1.6264 | −1.6135 | 0.0611 | 0.2039 | 0.3556 |
| (0.125, −0.167, 0) | −1.7606 | −1.6256 | −1.6136 | 0.0610 | 0.2057 | 0.3518 |
| (0.125, −0.167, −0.25) | −1.7606 | −1.6254 | −1.6136 | 0.0610 | 0.2057 | 0.3518 |
| (0.125, −0.167, 0.25) | −1.7608 | −1.6257 | −1.6137 | 0.0611 | 0.2058 | 0.3519 |
| (0.125, −0.167, 0.5) | −1.7609 | −1.6256 | −1.6137 | 0.0611 | 0.2058 | 0.3519 |
| (0.5, 0.5, 0.25) | −1.6938 | −1.6495 | −1.6419 | 0.3732 | 0.3759 | 0.4142 |
| (0.5, 0.5, 0.5) | −1.6954 | −1.6492 | −1.6419 | 0.3732 | 0.3760 | 0.4143 |
| (0.5, 0.5, 0) | −1.6924 | −1.6498 | −1.6420 | 0.3731 | 0.3759 | 0.4142 |
| (0.5, 0.333, −0.25) | −1.6983 | −1.6507 | −1.6432 | 0.3511 | 0.3560 | 0.4408 |
| (0.5, 0.333, 0) | −1.6965 | −1.6510 | −1.6433 | 0.3510 | 0.3559 | 0.4407 |
| (0.5, 0.333, 0.5) | −1.6988 | −1.6504 | −1.6433 | 0.3509 | 0.3559 | 0.4408 |
| (0.5, 0.333, 0.25) | −1.6967 | −1.6507 | −1.6434 | 0.3509 | 0.3560 | 0.4408 |
| (0.5, 0.167, 0) | −1.7061 | −1.6535 | −1.6461 | 0.3236 | 0.3327 | 0.4748 |
| (0.5, 0.167, −0.25) | −1.7072 | −1.6532 | −1.6461 | 0.3238 | 0.3327 | 0.4748 |
| (0.5, 0.167, 0.5) | −1.7060 | −1.6528 | −1.6462 | 0.3237 | 0.3328 | 0.4749 |
| (0.5, 0.167, 0.25) | −1.7049 | −1.6532 | −1.6463 | 0.3237 | 0.3327 | 0.4750 |
| (0.5, 0, 0) | −1.7115 | −1.6547 | −1.6474 | 0.3132 | 0.3235 | 0.4911 |
| (0.5, 0, 0.25) | −1.7108 | −1.6544 | −1.6476 | 0.3132 | 0.3234 | 0.4911 |
| (0.5, 0, 0.5) | −1.7102 | −1.6541 | −1.6477 | 0.3132 | 0.3233 | 0.4911 |

BoltzTraP2 returned −1.5671 eV for the valence band's top and −0.0075 eV for the conduction band's bottom. Their difference is a gap of 1.560 eV, against 0.000 eV in the run that relaxed the cell, which had rVV10 and other settings, and no Hubbard term. The gap is left as it is, with no hybrid's correction.

A series can swing between its points, so 40 further k-points beside the edges were calculated and kept out of the fit:

| k | V1 calculated | V1 fitted | C1 calculated | C1 fitted |
| --- | --- | --- | --- | --- |
| (−0.004, 0.007, 0.018) | −1.6164 | −1.6164 | −0.0075 | −0.0074 |
| (0.02, −0.019, 0.013) | −1.6162 | −1.6162 | −0.0059 | −0.0056 |
| (0.012, 0.047, −0.048) | −1.6166 | −1.6166 | −0.0056 | −0.0051 |
| (0.051, −0.038, −0.088) | −1.6153 | −1.6150 | 0.0025 | 0.0037 |
| (−0.004, 0.007, 0.268) | −1.6163 | −1.6163 | −0.0074 | −0.0074 |
| (0.02, −0.019, 0.263) | −1.6162 | −1.6161 | −0.0059 | −0.0056 |
| (0.012, 0.047, 0.202) | −1.6167 | −1.6166 | −0.0056 | −0.0052 |
| (0.051, −0.038, 0.162) | −1.6154 | −1.6151 | 0.0026 | 0.0038 |
| (−0.004, 0.007, −0.482) | −1.6163 | −1.6163 | −0.0074 | −0.0074 |
| (0.02, −0.019, −0.487) | −1.6162 | −1.6161 | −0.0060 | −0.0056 |
| (0.012, 0.047, 0.452) | −1.6167 | −1.6166 | −0.0056 | −0.0052 |
| (0.051, −0.038, 0.412) | −1.6153 | −1.6150 | 0.0026 | 0.0038 |
| (−0.004, 0.174, 0.018) | −1.6138 | −1.6138 | 0.0116 | 0.0114 |
| (0.02, 0.148, 0.013) | −1.6190 | −1.6190 | 0.0077 | 0.0082 |
| (0.012, 0.214, −0.048) | −1.6056 | −1.6058 | 0.0217 | 0.0201 |
| (0.051, 0.129, −0.088) | −1.6176 | −1.6173 | 0.0121 | 0.0131 |
| (−0.004, 0.174, 0.268) | −1.6137 | −1.6138 | 0.0116 | 0.0113 |
| (0.02, 0.148, 0.263) | −1.6190 | −1.6190 | 0.0077 | 0.0081 |
| (0.012, 0.214, 0.202) | −1.6056 | −1.6057 | 0.0217 | 0.0201 |
| (0.051, 0.129, 0.162) | −1.6176 | −1.6173 | 0.0122 | 0.0131 |
| (−0.004, 0.341, 0.018) | −1.5806 | −1.5806 | 0.0630 | 0.0636 |
| (0.02, 0.315, 0.013) | −1.5855 | −1.5856 | 0.0544 | 0.0533 |
| (0.012, 0.381, −0.048) | −1.5750 | −1.5750 | 0.0795 | 0.0836 |
| (0.051, 0.295, −0.088) | −1.5915 | −1.5916 | 0.0546 | 0.0535 |
| (−0.004, 0.341, 0.268) | −1.5807 | −1.5806 | 0.0631 | 0.0637 |
| (0.02, 0.315, 0.263) | −1.5855 | −1.5855 | 0.0544 | 0.0534 |
| (0.012, 0.381, 0.202) | −1.5751 | −1.5750 | 0.0796 | 0.0837 |
| (0.051, 0.295, 0.162) | −1.5913 | −1.5913 | 0.0546 | 0.0535 |
| (−0.004, −0.493, 0.018) | −1.5671 | −1.5671 | 0.1194 | 0.1195 |
| (0.02, 0.481, 0.013) | −1.5677 | −1.5677 | 0.1186 | 0.1193 |
| (0.012, −0.453, −0.048) | −1.5685 | −1.5685 | 0.1093 | 0.1132 |
| (0.051, 0.462, −0.088) | −1.5709 | −1.5708 | 0.1189 | 0.1209 |
| (−0.004, −0.493, 0.268) | −1.5674 | −1.5674 | 0.1194 | 0.1195 |
| (0.02, 0.481, 0.263) | −1.5678 | −1.5678 | 0.1185 | 0.1193 |
| (0.012, −0.453, 0.202) | −1.5686 | −1.5686 | 0.1092 | 0.1131 |
| (0.051, 0.462, 0.162) | −1.5707 | −1.5706 | 0.1189 | 0.1210 |
| (−0.004, −0.493, −0.482) | −1.5675 | −1.5675 | 0.1194 | 0.1195 |
| (0.02, 0.481, −0.487) | −1.5681 | −1.5681 | 0.1186 | 0.1193 |
| (0.012, −0.453, 0.452) | −1.5688 | −1.5688 | 0.1093 | 0.1132 |
| (0.051, 0.462, 0.412) | −1.5710 | −1.5709 | 0.1189 | 0.1210 |

Over all the bands, weighted by how near each level is to its edge, the root mean square miss is 1.7 meV. The series doesn't overshoot the calculated edges.

### Valleys and band edges

A valley is a minimum of a band's distance from the gap. Minima with a barrier of under 15 meV between them count as one valley, which is placed at a point of symmetry if it holds one, and its depth is that of its lowest point. These lie within 0.3 eV of their edge. Copies are those that symmetry makes, less any that are joined in that way, and more copies or bands hold more carriers at the same energy. Each band here holds one electron to a cell, since the two spins are counted apart.

| Carriers | k | Depth (eV) | Copies | Bands |
| --- | --- | --- | --- | --- |
| holes | (0, 0.5, 0) | 0.000 | 1 | 1 |
| holes | (0.306, 0, −0.222) | 0.031 | 2 | 1 |
| holes | (0.5, 0.5, 0.5) | 0.082 | 1 | 1 |
| holes | (0, 0, 0.5) | 0.134 | 1 | 1 |
| holes | (0.5, 0.5, 0) | 0.136 | 1 | 1 |
| holes | (0.097, 0, 0) | 0.212 | 2 | 1 |
| electrons | (0, 0, 0.5) | 0.000 | 1 | 1 |
| electrons | (0, 0, 0.5) | 0.115 | 1 | 1 |
| electrons | (0, 0.5, 0.5) | 0.171 | 1 | 1 |
| electrons | (0, 0.312, 0.5) | 0.258 | 2 | 1 |

The highest valence band is 0.14 eV wide among the calculated points, and the lowest conduction band 0.38 eV.

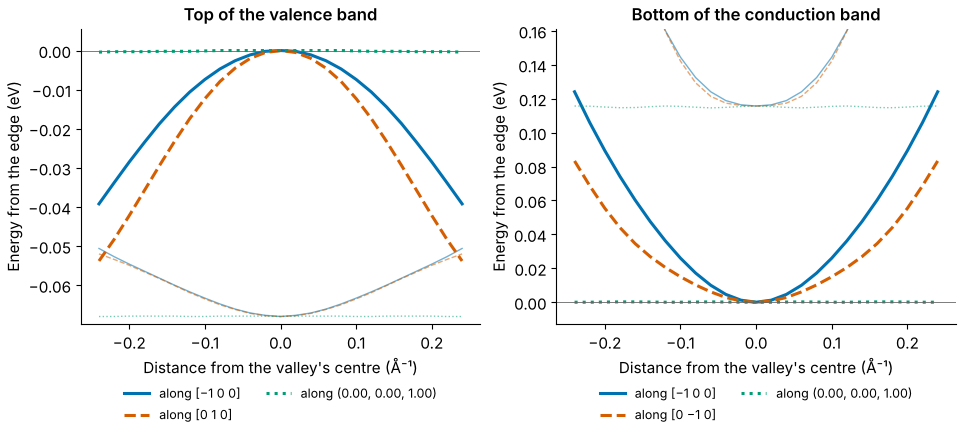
The interpolated bands of VCo5F20 (S3) near each edge, in r²SCAN+U, along the three principal axes of that side's conductivity. Thick lines are the band at the edge, and thin ones any of the next three that come into view. The two panels have their own scales.

The band at the holes' edge, in eV from that edge, through k = (0, 0.5, 0):

| Distance (Å⁻¹) | Along [−1 0 0] | Along [0 1 0] | Along (0.00, 0.00, 1.00) |
| --- | --- | --- | --- |
| −0.24 | −0.0392 | −0.0538 | −0.0004 |
| −0.22 | −0.0338 | −0.0483 | −0.0003 |
| −0.20 | −0.0285 | −0.0422 | −0.0003 |
| −0.18 | −0.0235 | −0.0358 | −0.0003 |
| −0.16 | −0.0187 | −0.0294 | −0.0002 |
| −0.14 | −0.0144 | −0.0232 | −0.0002 |
| −0.12 | −0.0106 | −0.0174 | −0.0002 |
| −0.10 | −0.0074 | −0.0123 | −0.0001 |
| −0.08 | −0.0047 | −0.0079 | 0.0000 |
| −0.06 | −0.0026 | −0.0045 | 0.0000 |
| −0.04 | −0.0011 | −0.0020 | 0.0000 |
| −0.02 | −0.0002 | −0.0005 | 0.0000 |
| 0.00 | 0.0000 | 0.0000 | 0.0000 |
| 0.02 | −0.0002 | −0.0005 | 0.0000 |
| 0.04 | −0.0011 | −0.0020 | 0.0000 |
| 0.06 | −0.0026 | −0.0045 | 0.0000 |
| 0.08 | −0.0047 | −0.0079 | 0.0000 |
| 0.10 | −0.0074 | −0.0123 | −0.0001 |
| 0.12 | −0.0106 | −0.0174 | −0.0002 |
| 0.14 | −0.0144 | −0.0232 | −0.0002 |
| 0.16 | −0.0187 | −0.0294 | −0.0002 |
| 0.18 | −0.0235 | −0.0358 | −0.0003 |
| 0.20 | −0.0285 | −0.0422 | −0.0003 |
| 0.22 | −0.0338 | −0.0483 | −0.0003 |
| 0.24 | −0.0392 | −0.0538 | −0.0004 |

Its rise is its mean move away from the gap at ±0.04 Å⁻¹, and a parabola has m/mₑ = 3.81 eV Å² × k² over that rise. These masses are the fitted series' at this one point, and the next section's average over all the warm carriers. A rise that is smaller than the fit's miss of 1.7 meV gives only a rough one.

| Along | Rise (meV) | Mass (mₑ) |
| --- | --- | --- |
| [−1 0 0] | 1.10 | 5.5 |
| [0 1 0] | 2.00 | 3.0 |
| (0.00, 0.00, 1.00) | 0.00 | flat |

The band at the electrons' edge, in eV from that edge, through k = (0, 0, 0.5):

| Distance (Å⁻¹) | Along [−1 0 0] | Along [0 −1 0] | Along (0.00, 0.00, 1.00) |
| --- | --- | --- | --- |
| −0.24 | 0.1241 | 0.0833 | 0.0000 |
| −0.22 | 0.1060 | 0.0687 | 0.0000 |
| −0.20 | 0.0894 | 0.0554 | 0.0001 |
| −0.18 | 0.0742 | 0.0440 | 0.0002 |
| −0.16 | 0.0603 | 0.0346 | 0.0002 |
| −0.14 | 0.0476 | 0.0269 | 0.0001 |
| −0.12 | 0.0362 | 0.0205 | 0.0000 |
| −0.10 | 0.0260 | 0.0150 | 0.0000 |
| −0.08 | 0.0172 | 0.0102 | 0.0001 |
| −0.06 | 0.0100 | 0.0061 | 0.0002 |
| −0.04 | 0.0046 | 0.0028 | 0.0001 |
| −0.02 | 0.0012 | 0.0007 | 0.0000 |
| 0.00 | 0.0000 | 0.0000 | 0.0000 |
| 0.02 | 0.0012 | 0.0007 | 0.0000 |
| 0.04 | 0.0046 | 0.0028 | 0.0001 |
| 0.06 | 0.0100 | 0.0061 | 0.0002 |
| 0.08 | 0.0172 | 0.0102 | 0.0001 |
| 0.10 | 0.0260 | 0.0150 | 0.0000 |
| 0.12 | 0.0362 | 0.0205 | 0.0000 |
| 0.14 | 0.0476 | 0.0269 | 0.0001 |
| 0.16 | 0.0603 | 0.0346 | 0.0002 |
| 0.18 | 0.0742 | 0.0440 | 0.0002 |
| 0.20 | 0.0894 | 0.0554 | 0.0001 |
| 0.22 | 0.1060 | 0.0687 | 0.0000 |
| 0.24 | 0.1241 | 0.0833 | 0.0000 |

Its rises and masses are found in the same way.

| Along | Rise (meV) | Mass (mₑ) |
| --- | --- | --- |
| [−1 0 0] | 4.60 | 1.3 |
| [0 −1 0] | 2.80 | 2.2 |
| (0.00, 0.00, 1.00) | 0.10 | flat |

### Effective masses

The mass that counts for conduction averages over every valley and band that the carriers occupy. With one time τ between collisions, σ = ne²τ/m, so the calculated σ/τ and n give the tensor 1/m without any knowledge of τ.

For holes at 300 K, BoltzTraP2 returned these densities and conductivities, with σ/τ in 10¹⁶ S/(m s):

| Fermi level into the band (eV) | Holes per cm³ | xx | xy | xz | yy | yz | zz |
| --- | --- | --- | --- | --- | --- | --- | --- |
| −0.270 | 1.26×10¹⁶ | 0.0042 | 0.0000 | 0.0000 | 0.0028 | 0.0000 | 0.0000 |
| −0.250 | 2.72×10¹⁶ | 0.0091 | −0.0001 | 0.0000 | 0.0061 | 0.0000 | 0.0000 |
| −0.230 | 5.90×10¹⁶ | 0.0197 | −0.0002 | 0.0000 | 0.0133 | 0.0000 | 0.0000 |
| −0.210 | 1.28×10¹⁷ | 0.0426 | −0.0004 | 0.0000 | 0.0289 | 0.0000 | 0.0000 |
| −0.190 | 2.77×10¹⁷ | 0.0924 | −0.0010 | 0.0000 | 0.0625 | 0.0000 | 0.0000 |
| −0.170 | 6.01×10¹⁷ | 0.2002 | −0.0021 | 0.0001 | 0.1355 | 0.0000 | 0.0001 |
| −0.150 | 1.30×10¹⁸ | 0.4336 | −0.0046 | 0.0002 | 0.2933 | −0.0001 | 0.0001 |
| −0.130 | 2.82×10¹⁸ | 0.9385 | −0.0099 | 0.0004 | 0.6343 | −0.0001 | 0.0003 |
| −0.110 | 6.10×10¹⁸ | 2.0282 | −0.0213 | 0.0010 | 1.3682 | −0.0003 | 0.0007 |
| −0.090 | 1.32×10¹⁹ | 4.3680 | −0.0457 | 0.0020 | 2.9342 | −0.0006 | 0.0014 |
| −0.070 | 2.82×10¹⁹ | 9.3385 | −0.0973 | 0.0044 | 6.2172 | −0.0013 | 0.0030 |
| −0.050 | 5.99×10¹⁹ | 19.6676 | −0.2030 | 0.0093 | 12.8532 | −0.0027 | 0.0063 |

Between those rows, the 1.0×10¹⁷ holes per cm³ of a net doping of 10¹⁷ have this σ/τ, in the same unit:

```
    0.033300    -0.000350     0.000016
   -0.000350     0.022544    -0.000005
    0.000016    -0.000005     0.000011
```

Dividing by ne²/mₑ = 0.2818, also in that unit, gives 1/m in 1/mₑ:

```
    0.11817    -0.00124     0.00006
   -0.00124     0.08000    -0.00002
    0.00006    -0.00002     0.00004
```

Its principal masses are 8.5 along [1 0 0], 13 along [0 1 0] and over 30 along (0.00, 0.00, 1.00). The conductivity mass of grains side by side is their harmonic mean, 15.1 mₑ. The Fermi level lies 0.216 eV from the edge, inside the gap, where one parabolic band of free electrons would hold 5.81×10¹⁵ per cm³. The density-of-states mass is therefore (1.00×10¹⁷/5.81×10¹⁵)^(2/3) = 6.66 mₑ.

With four different tenths of the k-points left out of the fit, though never the two at the edges, the conductivity mass is 15.17, 15.12, 15.16 and 15.15. Its largest change, 0.039 mₑ, is taken as the error from the sampling.

For electrons at 300 K, BoltzTraP2 returned these densities and conductivities, with σ/τ in 10¹⁶ S/(m s):

| Fermi level into the band (eV) | Electrons per cm³ | xx | xy | xz | yy | yz | zz |
| --- | --- | --- | --- | --- | --- | --- | --- |
| −0.230 | 1.14×10¹⁶ | 0.0191 | 0.0000 | 0.0000 | 0.0112 | 0.0000 | 0.0000 |
| −0.210 | 2.48×10¹⁶ | 0.0413 | 0.0000 | 0.0000 | 0.0243 | 0.0000 | 0.0000 |
| −0.190 | 5.37×10¹⁶ | 0.0896 | 0.0000 | 0.0000 | 0.0526 | 0.0000 | 0.0000 |
| −0.170 | 1.16×10¹⁷ | 0.1942 | 0.0000 | 0.0001 | 0.1141 | 0.0000 | 0.0000 |
| −0.150 | 2.52×10¹⁷ | 0.4205 | 0.0000 | 0.0002 | 0.2471 | −0.0001 | 0.0000 |
| −0.130 | 5.45×10¹⁷ | 0.9099 | 0.0001 | 0.0004 | 0.5346 | −0.0001 | 0.0000 |
| −0.110 | 1.18×10¹⁸ | 1.9647 | 0.0001 | 0.0009 | 1.1546 | −0.0003 | 0.0001 |
| −0.090 | 2.53×10¹⁸ | 4.2229 | 0.0002 | 0.0019 | 2.4831 | −0.0006 | 0.0002 |
| −0.070 | 5.40×10¹⁸ | 8.9918 | 0.0005 | 0.0041 | 5.2929 | −0.0013 | 0.0004 |
| −0.050 | 1.13×10¹⁹ | 18.7825 | 0.0008 | 0.0085 | 11.0805 | −0.0026 | 0.0008 |
| −0.030 | 2.29×10¹⁹ | 37.8298 | 0.0011 | 0.0172 | 22.4155 | −0.0053 | 0.0015 |
| −0.010 | 4.38×10¹⁹ | 71.6404 | −0.0004 | 0.0326 | 42.7887 | −0.0102 | 0.0029 |
| +0.010 | 7.73×10¹⁹ | 124.3290 | −0.0105 | 0.0566 | 75.1555 | −0.0179 | 0.0052 |

Between those rows, the 1.0×10¹⁷ electrons per cm³ of a net doping of 10¹⁷ have this σ/τ, in the same unit:

```
    0.166982     0.000010     0.000076
    0.000010     0.098099    -0.000023
    0.000076    -0.000023     0.000007
```

Dividing by ne²/mₑ = 0.2818, also in that unit, gives 1/m in 1/mₑ:

```
    0.59257     0.00003     0.00027
    0.00003     0.34812    -0.00008
    0.00027    -0.00008     0.00002
```

Its principal masses are 1.7 along [1 0 0], 2.9 along [0 1 0] and over 30 along (0.00, 0.00, 1.00). The conductivity mass of grains side by side is their harmonic mean, 3.19 mₑ. The Fermi level lies 0.174 eV from the edge, inside the gap, where one parabolic band of free electrons would hold 3.05×10¹⁶ per cm³. The density-of-states mass is therefore (1.00×10¹⁷/3.05×10¹⁶)^(2/3) = 2.21 mₑ.

With four different tenths of the k-points left out of the fit, though never the two at the edges, the conductivity mass is 3.178, 3.167, 3.230 and 3.183. Its largest change, 0.040 mₑ, is taken as the error from the sampling. BoltzTraP2's four fits and sums, for both carriers, took 26 s on 4 CPUs (AMD EPYC).

Hotter carriers reach further from the edge, where a band is no longer a parabola and other valleys begin:

| Carriers | T (K) | Lightest | Middle | Heaviest | Conductivity mass | Density-of-states mass |
| --- | --- | --- | --- | --- | --- | --- |
| holes | 300 | 8.46 | 12.5 | over 30 | 15.1 | 6.66 |
| holes | 600 | 10.3 | 27.4 | over 30 | 22.4 | 6.21 |
| holes | 900 | 11.2 | over 30 | over 30 | 26.3 | 5.53 |
| electrons | 300 | 1.69 | 2.87 | over 30 | 3.19 | 2.21 |
| electrons | 600 | 1.91 | 3.36 | over 30 | 3.66 | 1.92 |
| electrons | 900 | 2.33 | 4.24 | over 30 | 4.51 | 1.88 |

### The undoped crystal

A band holds carriers as N = 2(m kT/2πħ²)^(3/2) levels at its edge would, with m the density-of-states mass above. Heat then excites nᵢ = √(N_c N_v) exp(−E_g/2kT) of each kind. The gap is 1.560 eV, as these bands have it, and is kept at its value for atoms at rest.

| T (K) | N_c (per cm³) | N_v (per cm³) | E_g/2kT | nᵢ (per cm³) | Fermi level above the valence top (eV) |
| --- | --- | --- | --- | --- | --- |
| 300 | 8.23×10¹⁹ | 4.32×10²⁰ | 30.16 | 1.50×10⁷ | 0.801 |
| 600 | 1.88×10²⁰ | 1.10×10²¹ | 15.08 | 1.28×10¹⁴ | 0.825 |
| 900 | 3.36×10²⁰ | 1.70×10²¹ | 10.05 | 3.24×10¹⁶ | 0.843 |

### Limits

A mass's error bar is its largest change when a tenth of the k-points is left out of the fit. That covers the sampling alone, and not the functional or the model. Any open shell's filling is the one in which the run settled, and wasn't compared with others. No Boltzmann mobility is given. Moments that heat has disordered would scatter the carriers and change their bands, which this calculation leaves out. Whether the crystal can be doped is a question for its defects.

Further known sources of error: the electrons' incomplete convergence.

## Thermoelectric transport in VCo5F20 (S3)

The bands are VASP's, in r²SCAN, with a Hubbard U where the polymorph has one.

The values are those of state S3, which stands for the polymorph. The bands, and any rates of scattering, are those of the calculation of the carriers.

### From the bands alone

The Seebeck coefficient S is the mean entropy that a carrier takes with it, over its charge. It depends on how the time between collisions changes with energy, and not on its size, so with few carriers, all of one kind, the bands nearly settle it. Rigid bands are filled to each doping. Two simple models show how much it hangs on the scattering: one time for all carriers, and a rate in proportion to the density of states, as sound waves give. σ/τ is the conductivity for each second of that one time. A mean S is tr(σS)/tr σ, in which each direction counts by its conductivity, so off-diagonal terms can put it outside the three entries shown. The second model's rate can turn the sign of S, which is that model's doing and no prediction. Where heat excites about as many carriers as the doping gives, electrons and holes cancel in S, which then hangs on the gap and on the ratio of their times.

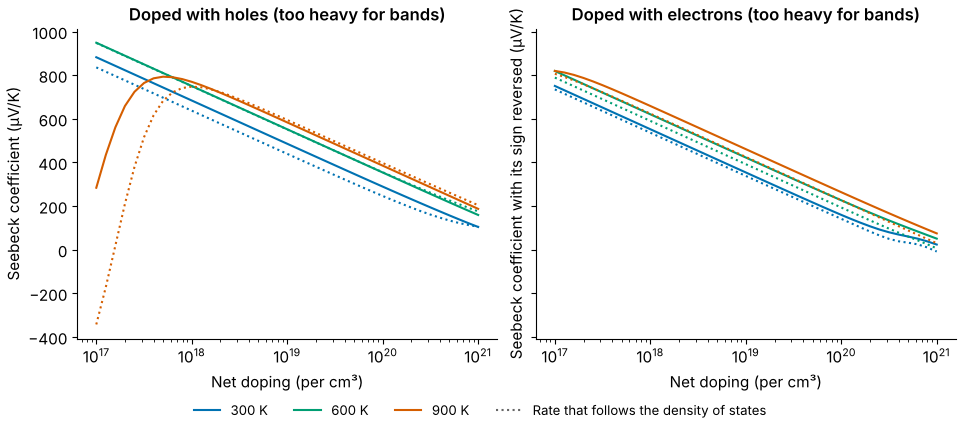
The Seebeck coefficient of VCo5F20 (S3) from its bands alone, for grains side by side. Solid lines give every carrier the same time between collisions, and dotted ones a rate of scattering in proportion to the density of states. Where the carriers are too heavy for bands, the values are only formal.

With holes, which are too heavy for band transport, so that these are formal values, BoltzTraP2's sums give the following, with S in μV/K:

| T (K) | Net doping per cm³ | Fermi level into the band (eV) | S xx | S yy | S zz | Mean S | Mean S in the second model | σ/τ (S/(m s)) |
| --- | --- | --- | --- | --- | --- | --- | --- | --- |
| 300 | 10¹⁷ | −0.216 | +910 | +842 | +905 | +882 | +836 | 1.86×10¹⁴ |
| 300 | 3×10¹⁷ | −0.188 | +815 | +747 | +810 | +788 | +741 | 5.58×10¹⁴ |
| 300 | 10¹⁸ | −0.157 | +712 | +643 | +707 | +684 | +637 | 1.86×10¹⁵ |
| 300 | 3×10¹⁸ | −0.128 | +617 | +549 | +612 | +589 | +543 | 5.58×10¹⁵ |
| 300 | 10¹⁹ | −0.097 | +513 | +445 | +509 | +486 | +440 | 1.85×10¹⁶ |
| 300 | 3×10¹⁹ | −0.068 | +419 | +350 | +415 | +392 | +346 | 5.51×10¹⁶ |
| 300 | 10²⁰ | −0.036 | +316 | +247 | +315 | +289 | +247 | 1.78×10¹⁷ |
| 300 | 3×10²⁰ | −0.004 | +224 | +153 | +230 | +198 | +165 | 4.89×10¹⁷ |
| 300 | 10²¹ | +0.040 | +128 | +46 | +150 | +104 | +106 | 1.28×10¹⁸ |
| 600 | 10¹⁷ | −0.481 | +969 | +895 | +985 | +949 | +948 | 1.26×10¹⁴ |
| 600 | 3×10¹⁷ | −0.424 | +874 | +801 | +890 | +854 | +853 | 3.77×10¹⁴ |
| 600 | 10¹⁸ | −0.362 | +771 | +697 | +786 | +751 | +750 | 1.26×10¹⁵ |
| 600 | 3×10¹⁸ | −0.305 | +676 | +602 | +692 | +656 | +655 | 3.77×10¹⁵ |
| 600 | 10¹⁹ | −0.243 | +572 | +499 | +588 | +552 | +551 | 1.26×10¹⁶ |
| 600 | 3×10¹⁹ | −0.186 | +477 | +404 | +493 | +458 | +457 | 3.75×10¹⁶ |
| 600 | 10²⁰ | −0.122 | +374 | +300 | +390 | +354 | +355 | 1.24×10¹⁷ |
| 600 | 3×10²⁰ | −0.061 | +279 | +204 | +296 | +260 | +266 | 3.59×10¹⁷ |
| 600 | 10²¹ | +0.016 | +175 | +99 | +194 | +159 | +176 | 1.09×10¹⁸ |
| 900 | 10¹⁷ | −0.748 | +376 | +26 | +818 | +284 | −342 | 1.77×10¹⁴ |
| 900 | 3×10¹⁷ | −0.669 | +789 | +649 | +903 | +758 | +489 | 3.46×10¹⁴ |
| 900 | 10¹⁸ | −0.577 | +783 | +723 | +826 | +770 | +748 | 1.08×10¹⁵ |
| 900 | 3×10¹⁸ | −0.491 | +697 | +646 | +733 | +686 | +694 | 3.21×10¹⁵ |
| 900 | 10¹⁹ | −0.398 | +595 | +544 | +630 | +584 | +595 | 1.07×10¹⁶ |
| 900 | 3×10¹⁹ | −0.312 | +500 | +450 | +535 | +489 | +501 | 3.20×10¹⁶ |
| 900 | 10²⁰ | −0.217 | +396 | +346 | +432 | +385 | +398 | 1.06×10¹⁷ |
| 900 | 3×10²⁰ | −0.128 | +301 | +253 | +338 | +291 | +304 | 3.12×10¹⁷ |
| 900 | 10²¹ | −0.019 | +194 | +156 | +235 | +187 | +204 | 9.82×10¹⁷ |

With four different tenths of the k-points left out of the fit, the mean S at 300 K and 10¹⁹ holes per cm³ is +485.7, +485.3, +485.6 and +485.8.

With electrons, which are too heavy for band transport, so that these are formal values, BoltzTraP2's sums give the following, with S in μV/K:

| T (K) | Net doping per cm³ | Fermi level into the band (eV) | S xx | S yy | S zz | Mean S | Mean S in the second model | σ/τ (S/(m s)) |
| --- | --- | --- | --- | --- | --- | --- | --- | --- |
| 300 | 10¹⁷ | −0.174 | −749 | −753 | −777 | −751 | −735 | 8.84×10¹⁴ |
| 300 | 3×10¹⁷ | −0.145 | −655 | −659 | −682 | −656 | −640 | 2.65×10¹⁵ |
| 300 | 10¹⁸ | −0.114 | −551 | −555 | −579 | −552 | −537 | 8.83×10¹⁵ |
| 300 | 3×10¹⁸ | −0.085 | −456 | −460 | −486 | −458 | −442 | 2.65×10¹⁶ |
| 300 | 10¹⁹ | −0.053 | −353 | −357 | −387 | −354 | −338 | 8.80×10¹⁶ |
| 300 | 3×10¹⁹ | −0.022 | −259 | −262 | −305 | −260 | −244 | 2.62×10¹⁷ |
| 300 | 10²⁰ | +0.021 | −160 | −159 | −233 | −160 | −142 | 8.53×10¹⁷ |
| 300 | 3×10²⁰ | +0.083 | −90 | −70 | −169 | −83 | −53 | 2.35×10¹⁸ |
| 300 | 10²¹ | +0.210 | −26 | −20 | −44 | −24 | +8 | 6.05×10¹⁸ |
| 600 | 10¹⁷ | −0.390 | −823 | −813 | −899 | −819 | −789 | 7.70×10¹⁴ |
| 600 | 3×10¹⁷ | −0.333 | −728 | −719 | −804 | −725 | −694 | 2.31×10¹⁵ |
| 600 | 10¹⁸ | −0.271 | −624 | −615 | −700 | −621 | −591 | 7.70×10¹⁵ |
| 600 | 3×10¹⁸ | −0.214 | −530 | −520 | −606 | −526 | −496 | 2.31×10¹⁶ |
| 600 | 10¹⁹ | −0.151 | −426 | −417 | −502 | −423 | −392 | 7.67×10¹⁶ |
| 600 | 3×10¹⁹ | −0.091 | −332 | −322 | −408 | −329 | −297 | 2.29×10¹⁷ |
| 600 | 10²⁰ | −0.021 | −231 | −219 | −304 | −227 | −194 | 7.43×10¹⁷ |
| 600 | 3×10²⁰ | +0.060 | −143 | −131 | −203 | −138 | −101 | 2.06×10¹⁸ |
| 600 | 10²¹ | +0.190 | −48 | −58 | −68 | −51 | −7 | 5.05×10¹⁸ |
| 900 | 10¹⁷ | −0.623 | −815 | −829 | −756 | −820 | −807 | 6.95×10¹⁴ |
| 900 | 3×10¹⁷ | −0.544 | −759 | −757 | −795 | −758 | −726 | 1.90×10¹⁵ |
| 900 | 10¹⁸ | −0.451 | −660 | −656 | −711 | −659 | −624 | 6.25×10¹⁵ |
| 900 | 3×10¹⁸ | −0.366 | −566 | −562 | −618 | −565 | −529 | 1.87×10¹⁶ |
| 900 | 10¹⁹ | −0.272 | −463 | −458 | −514 | −461 | −426 | 6.22×10¹⁶ |
| 900 | 3×10¹⁹ | −0.185 | −368 | −364 | −419 | −367 | −331 | 1.85×10¹⁷ |
| 900 | 10²⁰ | −0.085 | −265 | −261 | −313 | −264 | −227 | 6.01×10¹⁷ |
| 900 | 3×10²⁰ | +0.017 | −172 | −171 | −212 | −172 | −132 | 1.66×10¹⁸ |
| 900 | 10²¹ | +0.160 | −71 | −83 | −90 | −75 | −30 | 4.10×10¹⁸ |

With four different tenths of the k-points left out of the fit, the mean S at 300 K and 10¹⁹ electrons per cm³ is −354.1, −355.0, −358.9 and −354.7.

### Limits

The error bar on a Seebeck coefficient from the bands alone is its largest change when a tenth of the k-points is left out of the fit. That covers the sampling alone, and not the functional or the model. U − J is 3.3 eV on Co d, as fixed by matching HSE06's moment in this compound. In the run that relaxed it, with no Hubbard term, the cell was a metal. The moments were started parallel, which needn't be the lowest order, with a net 40 μB, and the cell ended with 40.0. That state is kept at every temperature. That parts the two spins' edges by 34 meV for holes and 1094 meV for electrons. Once heat disorders the moments both spins would count alike, which can double a band's effective density of states and add up to (k/e) ln 2 to the size of its Seebeck coefficient. Any open shell's filling is the one in which the run settled, and wasn't compared with others. No power factor is given. Moments that heat has disordered would scatter the carriers and change their bands, which this calculation leaves out. The holes are so heavy that they may hop, and the Seebeck coefficient of a band then doesn't apply. The electrons are so heavy that they may hop, and the Seebeck coefficient of a band then doesn't apply. The bands are taken as rigid, and as they are at 0 K. Whether the crystal can be doped so far, or survives these temperatures, isn't decided here.
